# Simulated properties of TaTi4NbVPS16Cl4, polymorph F1 (part 3 of 4)

The nominal charges in TaTi4NbVPS16Cl4 are Ta +5, Ti +4, Nb +5, V +5, P +5, S -2 and Cl -1. A structure search gave the polymorphs and their orderings their names. “The learned potential” is the interatomic potential of that search. PET-MAD and PET-OMat are open learned potentials, and are named wherever they're used. Our DFT code, like VASP, is a plane-wave DFT code. These logs supplement a report on the compound, whose other calculations supply the inputs that aren't derived here.

F1-1, one ordering of polymorph F1, as relaxed in r²SCAN+rVV10 with no U, in fractional coordinates:
Cm; a 17.882, b 13.609, c 10.273, α 90.0, β 116.7, γ 90.0
Ta 2a 0.949 0.500 0.624
Ta 2a 0.447 0.500 0.628
Ti 4b 0.947 0.249 0.626
Ti 4b 0.045 0.375 0.369
Ti 4b 0.153 0.389 0.888
Ti 4b 0.655 0.610 0.891
Nb 4b 0.043 0.114 0.370
V 2a 0.831 0.500 0.105
V 2a 0.327 0.500 0.103
P 4b 0.871 0.249 0.128
S 4b 0.883 0.375 0.724
S 4b 0.105 0.249 0.269
S 4b 0.050 0.373 0.629
S 4b 0.945 0.251 0.365
S 4b 0.835 0.374 0.502
S 4b 0.156 0.248 0.490
S 2a 0.055 0.500 0.900
S 4b 0.931 0.373 0.093
S 4b 0.883 0.126 0.728
S 2a 0.103 0.500 0.266
S 4b 0.050 0.124 0.630
S 2a 0.940 0.500 0.363
S 4b 0.333 0.626 0.506
S 2a 0.155 0.500 0.489
S 2a 0.237 0.500 0.840
S 4b 0.931 0.121 0.095
S 2a 0.556 0.500 0.903
S 2a 0.615 0.500 0.271
S 2a 0.432 0.500 0.364
S 2a 0.665 0.500 0.491
S 2a 0.739 0.500 0.841
Cl 4b 0.062 0.249 0.908
Cl 4b 0.740 0.380 0.144
Cl 4b 0.226 0.250 0.837
Cl 4b 0.235 0.620 0.143
Ta has 8 S at 2.48–2.62 Å; Ti has 6 or 8 S/Cl at 2.34–2.69 Å; Nb has 8 S at 2.50–2.63 Å; V has 6 S/Cl at 2.45–2.53 Å; P has 3 S at 2.12–2.19 Å; S–S contacts of 2.03–2.05 Å; Ti–Ti contacts of 3.01 Å; Nb–Nb contacts of 3.10 Å.
By those neighbours, no two Ta share an anion; the Ti polyhedra share corners, edges and faces with one another and form chains; the Nb polyhedra share faces with one another and form isolated groups; no two V share an anion; no two P share an anion. All the bonds between cations and anions together form sheets.

A calculation below may use another cell or other axes, or relax the structure again.

## Molecular dynamics of TaTi4NbVPS16Cl4, polymorph F1

Classical molecular dynamics in a learned interatomic potential, by velocity Verlet with stochastic rescaling of the velocities and of the cell, which sample the constant-temperature, constant-pressure ensemble. It asks whether the structure survives heat, where it melts, and how its atoms move. The nuclei are classical, which overstates the heat capacity and the expansion of light or stiffly bound atoms near room temperature, and understates their motion. The potential has no explicit electrons or spins. The runs last tens of picoseconds in small boxes, so surviving them shows that nothing happens quickly, and says nothing of slow decomposition.

Polymorph F1 has several orderings. Only F1-1 was run, and it stands for orderings that have 92% of the weight at 300 K. No run is long enough for the orderings to come to equilibrium, so each keeps the one that it began with unless atoms are seen to move.

### The box

Relaxed again in the learned potential, the cell has 56 atoms, with a = 10.192, b = 11.164 and c = 11.164 Å, α = 74.8°, β = 110.6° and γ = 110.6°. Its volume is 19.635 Å³ per atom, 1.5% less than in r²SCAN+rVV10. This is the smallest cell with its shortest edges, and all directions below refer to it.

| Atom | Element | x | y | z |
| --- | --- | --- | --- | --- |
| 1 | P | 0.1274 | 0.6229 | 0.1197 |
| 2 | P | 0.1274 | 0.1197 | 0.6229 |
| 3 | S | 0.7266 | 0.5082 | 0.2581 |
| 4 | S | 0.2666 | 0.8566 | 0.3530 |
| 5 | S | 0.6278 | 0.6772 | 0.4238 |
| 6 | S | 0.3652 | 0.6938 | 0.1950 |
| 7 | S | 0.5035 | 0.4610 | 0.2093 |
| 8 | S | 0.4885 | 0.9084 | 0.4040 |
| 9 | S | 0.9013 | 0.5541 | 0.5541 |
| 10 | S | 0.0941 | 0.5598 | 0.3054 |
| 11 | S | 0.7313 | 0.7564 | 0.0093 |
| 12 | S | 0.2644 | 0.6036 | 0.6036 |
| 13 | S | 0.6296 | 0.9266 | 0.1735 |
| 14 | S | 0.3643 | 0.4401 | 0.4401 |
| 15 | S | 0.5078 | 0.7068 | 0.9590 |
| 16 | S | 0.4883 | 0.6553 | 0.6553 |
| 17 | S | 0.8380 | 0.7377 | 0.7377 |
| 18 | S | 0.0955 | 0.8110 | 0.0532 |
| 19 | S | 0.7313 | 0.0093 | 0.7564 |
| 20 | S | 0.2666 | 0.3530 | 0.8566 |
| 21 | S | 0.6296 | 0.1735 | 0.9266 |
| 22 | S | 0.3652 | 0.1950 | 0.6938 |
| 23 | S | 0.5078 | 0.9590 | 0.7068 |
| 24 | S | 0.4885 | 0.4040 | 0.9084 |
| 25 | S | 0.9042 | 0.0556 | 0.0556 |
| 26 | S | 0.0955 | 0.0532 | 0.8110 |
| 27 | S | 0.7266 | 0.2581 | 0.5082 |
| 28 | S | 0.2700 | 0.1158 | 0.1158 |
| 29 | S | 0.6278 | 0.4238 | 0.6772 |
| 30 | S | 0.3658 | 0.9322 | 0.9322 |
| 31 | S | 0.5035 | 0.2093 | 0.4610 |
| 32 | S | 0.4917 | 0.1648 | 0.1648 |
| 33 | S | 0.8389 | 0.2391 | 0.2391 |
| 34 | S | 0.0941 | 0.3054 | 0.5598 |
| 35 | Cl | 0.9059 | 0.8119 | 0.3103 |
| 36 | Cl | 0.1445 | 0.3591 | 0.1179 |
| 37 | Cl | 0.8330 | 0.9755 | 0.4749 |
| 38 | Cl | 0.1428 | 0.6138 | 0.8546 |
| 39 | Cl | 0.9059 | 0.3103 | 0.8119 |
| 40 | Cl | 0.1428 | 0.8546 | 0.6138 |
| 41 | Cl | 0.8330 | 0.4749 | 0.9755 |
| 42 | Cl | 0.1445 | 0.1179 | 0.3591 |
| 43 | Ti | 0.6281 | 0.6979 | 0.1963 |
| 44 | Ti | 0.3678 | 0.6699 | 0.4195 |
| 45 | Ti | 0.8872 | 0.7640 | 0.5419 |
| 46 | Ti | 0.8903 | 0.0444 | 0.2657 |
| 47 | Ti | 0.6281 | 0.1963 | 0.6979 |
| 48 | Ti | 0.8903 | 0.2657 | 0.0444 |
| 49 | Ti | 0.3678 | 0.4195 | 0.6699 |
| 50 | Ti | 0.8872 | 0.5419 | 0.7640 |
| 51 | V | 0.1061 | 0.3316 | 0.3316 |
| 52 | V | 0.1053 | 0.8271 | 0.8271 |
| 53 | Nb | 0.3693 | 0.9294 | 0.1574 |
| 54 | Nb | 0.3693 | 0.1574 | 0.9294 |
| 55 | Ta | 0.6251 | 0.4490 | 0.4490 |
| 56 | Ta | 0.6292 | 0.9463 | 0.9463 |

It was repeated 2×2×2 times, which gives 448 atoms and a box 18.3 Å wide at its narrowest. The time step was 3 fs, set by the lightest atom.

### Heating until it flows

Three independent runs began at 100 K and were heated at 20 K/ps at zero pressure, with the cell free to change size and shape. The first run's table has every element. Each row is a mean over 2 ps. An element's order is the projection of its 20 strongest Bragg amplitudes on those of the crystal at rest, Re Σ F(hkl) F₀(hkl)* / Σ |F₀(hkl)|². Vibration lowers it gently, and melting takes it to 0. Its move is the mean squared shift, in Å², of its atoms' mean positions since two rows before. The order counts as lost from where its mean over the atoms stays under 0.25, which sliding layers or turning groups can bring about too. The box flows from where every element's move stays over 1.5 Å².

| T (K) | Enthalpy (meV/atom) | V (Å³/atom) | P order | S order | Cl order | Ti order | V order | Nb order | Ta order | Mean order | P move | S move | Cl move | Ti move | V move | Nb move | Ta move |
| --- | --- | --- | --- | --- | --- | --- | --- | --- | --- | --- | --- | --- | --- | --- | --- | --- | --- |
| 120 | 0.0 | 19.760 | 1.00 | 0.98 | 0.99 | 0.99 | 1.00 | 1.00 | 1.00 | 0.99 | 0.00 | 0.00 | 0.00 | 0.00 | 0.00 | 0.00 | 0.00 |
| 160 | 9.2 | 19.776 | 1.00 | 0.98 | 0.99 | 0.99 | 1.00 | 1.00 | 1.00 | 0.98 | 0.00 | 0.00 | 0.00 | 0.00 | 0.00 | 0.00 | 0.00 |
| 199 | 20.8 | 19.774 | 1.00 | 0.97 | 0.98 | 0.99 | 1.00 | 0.99 | 1.00 | 0.98 | 0.00 | 0.00 | 0.00 | 0.00 | 0.00 | 0.00 | 0.00 |
| 239 | 31.0 | 19.890 | 0.99 | 0.96 | 0.98 | 0.98 | 0.99 | 0.99 | 1.00 | 0.97 | 0.00 | 0.00 | 0.00 | 0.00 | 0.00 | 0.00 | 0.00 |
| 279 | 40.8 | 19.824 | 0.99 | 0.97 | 0.98 | 0.98 | 0.99 | 0.99 | 1.00 | 0.97 | 0.00 | 0.00 | 0.00 | 0.00 | 0.00 | 0.00 | 0.00 |
| 319 | 51.3 | 19.918 | 0.99 | 0.96 | 0.97 | 0.98 | 0.99 | 0.99 | 1.00 | 0.97 | 0.00 | 0.00 | 0.00 | 0.00 | 0.00 | 0.00 | 0.00 |
| 358 | 61.7 | 19.967 | 0.99 | 0.95 | 0.97 | 0.98 | 0.99 | 0.99 | 0.99 | 0.97 | 0.00 | 0.00 | 0.00 | 0.00 | 0.00 | 0.00 | 0.00 |
| 398 | 73.1 | 20.071 | 0.99 | 0.95 | 0.96 | 0.97 | 0.99 | 0.99 | 0.99 | 0.96 | 0.00 | 0.00 | 0.00 | 0.00 | 0.00 | 0.00 | 0.00 |
| 438 | 83.1 | 19.908 | 0.99 | 0.95 | 0.97 | 0.97 | 0.99 | 0.99 | 0.99 | 0.96 | 0.00 | 0.00 | 0.00 | 0.00 | 0.00 | 0.00 | 0.00 |
| 478 | 95.3 | 20.022 | 0.99 | 0.94 | 0.96 | 0.97 | 0.99 | 0.99 | 0.99 | 0.95 | 0.00 | 0.00 | 0.00 | 0.00 | 0.00 | 0.00 | 0.00 |
| 518 | 102.5 | 20.080 | 0.99 | 0.94 | 0.96 | 0.97 | 0.99 | 0.99 | 0.99 | 0.95 | 0.00 | 0.00 | 0.00 | 0.00 | 0.00 | 0.00 | 0.00 |
| 557 | 118.1 | 20.049 | 0.99 | 0.94 | 0.96 | 0.97 | 0.99 | 0.99 | 0.99 | 0.95 | 0.00 | 0.00 | 0.00 | 0.00 | 0.00 | 0.00 | 0.00 |
| 597 | 121.4 | 20.092 | 0.99 | 0.93 | 0.95 | 0.96 | 0.99 | 0.99 | 0.99 | 0.95 | 0.00 | 0.00 | 0.00 | 0.00 | 0.00 | 0.00 | 0.00 |
| 637 | 135.1 | 20.146 | 0.99 | 0.93 | 0.95 | 0.96 | 0.99 | 0.99 | 0.99 | 0.95 | 0.00 | 0.00 | 0.00 | 0.00 | 0.00 | 0.00 | 0.00 |
| 677 | 149.6 | 20.114 | 0.99 | 0.92 | 0.95 | 0.96 | 0.99 | 0.98 | 0.99 | 0.94 | 0.00 | 0.00 | 0.00 | 0.00 | 0.00 | 0.00 | 0.00 |
| 716 | 161.7 | 20.216 | 0.98 | 0.92 | 0.94 | 0.95 | 0.99 | 0.99 | 0.99 | 0.94 | 0.00 | 0.00 | 0.00 | 0.00 | 0.00 | 0.00 | 0.00 |
| 756 | 174.2 | 20.357 | 0.98 | 0.91 | 0.94 | 0.95 | 0.99 | 0.98 | 0.99 | 0.93 | 0.00 | 0.00 | 0.00 | 0.00 | 0.00 | 0.00 | 0.00 |
| 796 | 180.5 | 20.407 | 0.98 | 0.90 | 0.93 | 0.95 | 0.98 | 0.98 | 0.99 | 0.92 | 0.00 | 0.00 | 0.00 | 0.00 | 0.00 | 0.00 | 0.00 |
| 836 | 191.6 | 20.376 | 0.98 | 0.89 | 0.93 | 0.94 | 0.98 | 0.98 | 0.99 | 0.92 | 0.00 | 0.00 | 0.00 | 0.00 | 0.00 | 0.00 | 0.00 |
| 876 | 202.3 | 20.599 | 0.98 | 0.87 | 0.92 | 0.94 | 0.98 | 0.98 | 0.99 | 0.91 | 0.00 | 0.00 | 0.00 | 0.00 | 0.00 | 0.00 | 0.00 |
| 915 | 214.4 | 20.529 | 0.98 | 0.88 | 0.92 | 0.94 | 0.98 | 0.98 | 0.99 | 0.91 | 0.00 | 0.00 | 0.00 | 0.00 | 0.00 | 0.00 | 0.00 |
| 955 | 230.8 | 20.497 | 0.97 | 0.88 | 0.92 | 0.93 | 0.98 | 0.98 | 0.99 | 0.90 | 0.00 | 0.00 | 0.00 | 0.00 | 0.00 | 0.00 | 0.00 |
| 995 | 243.2 | 20.560 | 0.98 | 0.87 | 0.91 | 0.93 | 0.98 | 0.98 | 0.98 | 0.90 | 0.00 | 0.00 | 0.00 | 0.00 | 0.00 | 0.00 | 0.00 |
| 1035 | 252.5 | 20.740 | 0.97 | 0.85 | 0.91 | 0.92 | 0.97 | 0.97 | 0.98 | 0.89 | 0.00 | 0.00 | 0.00 | 0.00 | 0.00 | 0.00 | 0.00 |
| 1074 | 256.4 | 20.921 | 0.97 | 0.85 | 0.90 | 0.92 | 0.97 | 0.98 | 0.98 | 0.89 | 0.00 | 0.00 | 0.00 | 0.00 | 0.00 | 0.00 | 0.00 |
| 1114 | 281.3 | 20.841 | 0.97 | 0.85 | 0.90 | 0.91 | 0.97 | 0.96 | 0.98 | 0.88 | 0.00 | 0.00 | 0.00 | 0.00 | 0.00 | 0.00 | 0.00 |
| 1154 | 286.2 | 20.615 | 0.96 | 0.85 | 0.90 | 0.92 | 0.97 | 0.96 | 0.98 | 0.89 | 0.00 | 0.00 | 0.00 | 0.00 | 0.00 | 0.00 | 0.00 |
| 1194 | 295.0 | 20.724 | 0.97 | 0.85 | 0.89 | 0.92 | 0.97 | 0.97 | 0.98 | 0.89 | 0.00 | 0.00 | 0.00 | 0.00 | 0.00 | 0.00 | 0.00 |
| 1234 | 299.4 | 21.044 | 0.97 | 0.83 | 0.89 | 0.91 | 0.97 | 0.96 | 0.98 | 0.87 | 0.00 | 0.00 | 0.00 | 0.00 | 0.00 | 0.00 | 0.00 |
| 1273 | 313.4 | 21.006 | 0.97 | 0.82 | 0.89 | 0.90 | 0.97 | 0.96 | 0.98 | 0.86 | 0.00 | 0.00 | 0.00 | 0.00 | 0.00 | 0.00 | 0.00 |
| 1313 | 334.2 | 21.151 | 0.96 | 0.82 | 0.87 | 0.90 | 0.97 | 0.96 | 0.98 | 0.86 | 0.01 | 0.01 | 0.01 | 0.01 | 0.00 | 0.00 | 0.01 |
| 1353 | 346.0 | 21.402 | 0.96 | 0.80 | 0.87 | 0.89 | 0.96 | 0.96 | 0.98 | 0.85 | 0.00 | 0.01 | 0.01 | 0.00 | 0.00 | 0.00 | 0.00 |
| 1393 | 348.6 | 21.006 | 0.96 | 0.82 | 0.89 | 0.89 | 0.97 | 0.96 | 0.98 | 0.86 | 0.01 | 0.01 | 0.01 | 0.01 | 0.01 | 0.00 | 0.01 |
| 1433 | 367.5 | 21.056 | 0.96 | 0.81 | 0.87 | 0.89 | 0.96 | 0.96 | 0.98 | 0.85 | 0.01 | 0.01 | 0.01 | 0.01 | 0.00 | 0.01 | 0.01 |
| 1472 | 379.1 | 20.999 | 0.96 | 0.80 | 0.87 | 0.89 | 0.96 | 0.95 | 0.97 | 0.85 | 0.00 | 0.01 | 0.01 | 0.00 | 0.00 | 0.00 | 0.00 |
| 1512 | 385.0 | 20.958 | 0.96 | 0.80 | 0.86 | 0.88 | 0.96 | 0.96 | 0.97 | 0.85 | 0.01 | 0.01 | 0.01 | 0.01 | 0.01 | 0.01 | 0.00 |
| 1552 | 401.1 | 21.332 | 0.96 | 0.78 | 0.85 | 0.87 | 0.96 | 0.94 | 0.97 | 0.83 | 0.01 | 0.01 | 0.01 | 0.01 | 0.01 | 0.01 | 0.01 |
| 1592 | 416.3 | 21.427 | 0.95 | 0.76 | 0.83 | 0.85 | 0.95 | 0.95 | 0.97 | 0.81 | 0.01 | 0.01 | 0.01 | 0.01 | 0.01 | 0.01 | 0.01 |
| 1631 | 424.9 | 21.636 | 0.94 | 0.74 | 0.84 | 0.85 | 0.95 | 0.94 | 0.96 | 0.80 | 0.01 | 0.01 | 0.01 | 0.01 | 0.01 | 0.01 | 0.01 |
| 1671 | 457.9 | 21.625 | 0.91 | 0.72 | 0.82 | 0.83 | 0.94 | 0.93 | 0.96 | 0.78 | 0.15 | 0.02 | 0.02 | 0.02 | 0.01 | 0.01 | 0.01 |
| 1711 | 476.9 | 21.777 | 0.90 | 0.71 | 0.80 | 0.82 | 0.94 | 0.93 | 0.96 | 0.77 | 0.07 | 0.01 | 0.01 | 0.01 | 0.01 | 0.01 | 0.01 |
| 1751 | 472.8 | 21.947 | 0.82 | 0.72 | 0.80 | 0.82 | 0.94 | 0.92 | 0.96 | 0.77 | 1.23 | 0.02 | 0.02 | 0.02 | 0.02 | 0.02 | 0.02 |
| 1791 | 499.4 | 22.095 | 0.87 | 0.70 | 0.80 | 0.81 | 0.91 | 0.92 | 0.96 | 0.76 | 0.53 | 0.02 | 0.02 | 0.02 | 0.23 | 0.01 | 0.01 |
| 1830 | 513.7 | 21.866 | 0.82 | 0.69 | 0.79 | 0.82 | 0.91 | 0.93 | 0.96 | 0.76 | 0.62 | 0.05 | 0.03 | 0.04 | 0.14 | 0.04 | 0.03 |
| 1870 | 538.0 | 22.164 | 0.81 | 0.66 | 0.77 | 0.79 | 0.89 | 0.89 | 0.95 | 0.72 | 0.79 | 0.07 | 0.03 | 0.04 | 0.03 | 0.04 | 0.03 |
| 1910 | 556.8 | 22.395 | 0.81 | 0.64 | 0.75 | 0.77 | 0.86 | 0.91 | 0.95 | 0.71 | 1.41 | 0.08 | 0.04 | 0.04 | 0.23 | 0.06 | 0.03 |
| 1950 | 569.0 | 22.757 | 0.78 | 0.60 | 0.72 | 0.72 | 0.85 | 0.90 | 0.94 | 0.67 | 0.54 | 0.12 | 0.05 | 0.08 | 0.22 | 0.08 | 0.05 |
| 1989 | 606.1 | 22.883 | 0.65 | 0.50 | 0.65 | 0.67 | 0.82 | 0.85 | 0.91 | 0.59 | 1.49 | 0.24 | 0.38 | 0.17 | 0.26 | 0.08 | 0.09 |
| 2029 | 658.5 | 23.907 | 0.46 | 0.29 | 0.48 | 0.49 | 0.71 | 0.73 | 0.83 | 0.40 | 1.92 | 0.88 | 0.94 | 0.92 | 0.81 | 0.50 | 0.49 |
| 2069 | 733.4 | 25.578 | 0.28 | 0.15 | 0.31 | 0.32 | 0.46 | 0.45 | 0.71 | 0.25 | 4.95 | 2.99 | 2.19 | 1.88 | 3.60 | 1.77 | 0.91 |
| 2109 | 790.3 | 27.506 | 0.15 | 0.02 | 0.12 | 0.09 | 0.30 | 0.30 | 0.37 | 0.08 | 18.01 | 9.71 | 11.35 | 8.30 | 8.28 | 5.96 | 4.79 |
| 2149 | 836.7 | 28.715 | -0.02 | -0.01 | 0.01 | 0.01 | 0.06 | 0.11 | 0.25 | 0.01 | 28.89 | 18.60 | 16.60 | 13.57 | 15.82 | 8.77 | 11.53 |
| 2188 | 842.1 | 30.965 | -0.01 | 0.00 | 0.03 | 0.00 | 0.00 | 0.03 | 0.10 | 0.01 | 40.44 | 23.70 | 22.05 | 16.43 | 27.56 | 14.55 | 18.04 |
| 2228 | 863.1 | 31.954 | -0.02 | 0.00 | 0.02 | -0.03 | -0.01 | 0.02 | 0.05 | 0.00 | 47.15 | 28.29 | 34.49 | 23.42 | 25.47 | 19.07 | 11.74 |
| 2268 | 890.2 | 32.108 | 0.01 | 0.01 | 0.00 | 0.00 | 0.05 | 0.01 | -0.04 | 0.01 | 52.97 | 35.58 | 42.02 | 24.52 | 35.97 | 25.40 | 23.66 |
| 2308 | 910.8 | 33.139 | 0.03 | -0.01 | 0.00 | -0.02 | 0.04 | 0.00 | -0.03 | -0.01 | 36.85 | 31.78 | 43.76 | 24.48 | 33.72 | 20.98 | 20.59 |

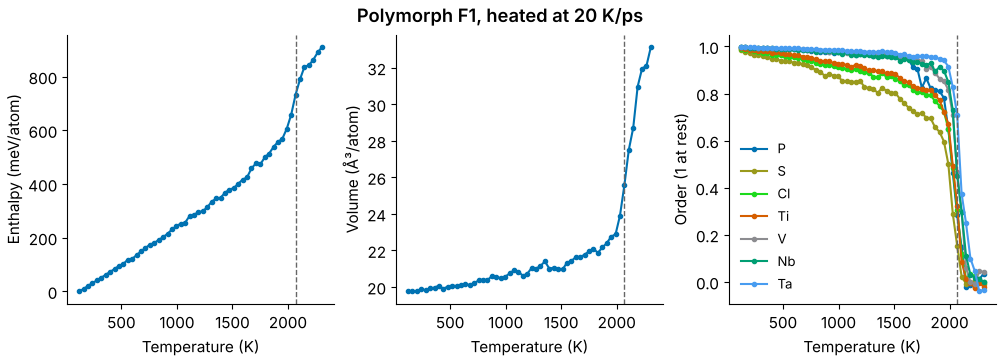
The enthalpy (from the first point), volume and each element's order as polymorph F1 is heated at 20 K/ps in the learned potential. The dashed line, at 2069 K, is where the order's mean over the atoms falls under 0.25 for good.

Heated at 20 K/ps, the crystal lost its order at about 2069 K, and all its atoms flowed from about 2109 K. A perfect crystal with no surface superheats at this rate, so it would melt below where it flowed.

Another run, with the order's mean over the atoms, and the least move among the elements:

| T (K) | Enthalpy (meV/atom) | V (Å³/atom) | Mean order | Move |
| --- | --- | --- | --- | --- |
| 120 | 0.0 | 19.744 | 0.99 | 0.00 |
| 160 | 9.6 | 19.769 | 0.99 | 0.00 |
| 199 | 19.7 | 19.857 | 0.98 | 0.00 |
| 239 | 30.7 | 19.871 | 0.97 | 0.00 |
| 279 | 42.7 | 19.936 | 0.97 | 0.00 |
| 319 | 52.2 | 19.984 | 0.97 | 0.00 |
| 358 | 60.3 | 19.970 | 0.97 | 0.00 |
| 398 | 73.7 | 20.019 | 0.96 | 0.00 |
| 438 | 82.1 | 20.043 | 0.96 | 0.00 |
| 478 | 97.7 | 20.019 | 0.95 | 0.00 |
| 518 | 102.2 | 20.118 | 0.95 | 0.00 |
| 557 | 118.1 | 20.262 | 0.94 | 0.00 |
| 597 | 126.9 | 20.210 | 0.94 | 0.00 |
| 637 | 134.2 | 20.153 | 0.94 | 0.00 |
| 677 | 153.1 | 20.208 | 0.93 | 0.00 |
| 716 | 154.8 | 20.237 | 0.93 | 0.00 |
| 756 | 164.5 | 20.308 | 0.92 | 0.00 |
| 796 | 177.4 | 20.317 | 0.92 | 0.00 |
| 836 | 189.8 | 20.351 | 0.93 | 0.00 |
| 876 | 199.9 | 20.343 | 0.93 | 0.00 |
| 915 | 213.4 | 20.400 | 0.92 | 0.00 |
| 955 | 222.2 | 20.704 | 0.91 | 0.00 |
| 995 | 233.1 | 20.504 | 0.91 | 0.00 |
| 1035 | 257.5 | 20.854 | 0.89 | 0.00 |
| 1074 | 259.2 | 20.763 | 0.90 | 0.00 |
| 1114 | 260.8 | 20.724 | 0.90 | 0.00 |
| 1154 | 285.6 | 20.994 | 0.88 | 0.00 |
| 1194 | 298.6 | 21.107 | 0.86 | 0.00 |
| 1234 | 302.1 | 20.979 | 0.86 | 0.00 |
| 1273 | 314.3 | 21.086 | 0.86 | 0.00 |
| 1313 | 331.0 | 20.847 | 0.86 | 0.00 |
| 1353 | 346.7 | 21.064 | 0.85 | 0.00 |
| 1393 | 356.5 | 21.107 | 0.85 | 0.00 |
| 1433 | 370.4 | 21.115 | 0.85 | 0.00 |
| 1472 | 383.7 | 20.989 | 0.84 | 0.00 |
| 1512 | 393.2 | 21.198 | 0.85 | 0.01 |
| 1552 | 413.0 | 21.275 | 0.83 | 0.01 |
| 1592 | 414.3 | 21.230 | 0.83 | 0.01 |
| 1631 | 431.2 | 21.171 | 0.82 | 0.01 |
| 1671 | 459.0 | 21.750 | 0.79 | 0.01 |
| 1711 | 473.8 | 21.894 | 0.78 | 0.01 |
| 1751 | 469.6 | 21.411 | 0.80 | 0.01 |
| 1791 | 483.3 | 21.655 | 0.79 | 0.01 |
| 1830 | 504.0 | 21.952 | 0.75 | 0.02 |
| 1870 | 547.1 | 22.246 | 0.71 | 0.04 |
| 1910 | 605.6 | 23.053 | 0.62 | 0.07 |
| 1950 | 661.7 | 23.901 | 0.47 | 0.16 |
| 1989 | 722.0 | 25.699 | 0.21 | 1.12 |
| 2029 | 787.8 | 27.676 | 0.05 | 3.58 |
| 2069 | 817.3 | 29.249 | 0.03 | 5.71 |
| 2109 | 831.8 | 29.266 | 0.00 | 12.57 |
| 2149 | 824.2 | 30.218 | 0.00 | 10.70 |
| 2188 | 855.3 | 30.503 | 0.00 | 10.62 |
| 2228 | 866.2 | 31.335 | 0.00 | 9.24 |

Another run, with the order's mean over the atoms, and the least move among the elements:

| T (K) | Enthalpy (meV/atom) | V (Å³/atom) | Mean order | Move |
| --- | --- | --- | --- | --- |
| 120 | 0.0 | 19.728 | 0.99 | 0.00 |
| 160 | 9.2 | 19.765 | 0.99 | 0.00 |
| 199 | 19.3 | 19.784 | 0.98 | 0.00 |
| 239 | 30.6 | 19.807 | 0.98 | 0.00 |
| 279 | 40.3 | 19.856 | 0.98 | 0.00 |
| 319 | 49.5 | 19.895 | 0.97 | 0.00 |
| 358 | 59.6 | 19.983 | 0.97 | 0.00 |
| 398 | 73.0 | 19.991 | 0.96 | 0.00 |
| 438 | 84.7 | 20.046 | 0.96 | 0.00 |
| 478 | 96.3 | 20.079 | 0.95 | 0.00 |
| 518 | 103.3 | 20.165 | 0.95 | 0.00 |
| 557 | 114.8 | 20.256 | 0.95 | 0.00 |
| 597 | 127.6 | 20.137 | 0.94 | 0.00 |
| 637 | 139.3 | 20.051 | 0.94 | 0.00 |
| 677 | 150.7 | 20.321 | 0.93 | 0.00 |
| 716 | 159.7 | 20.292 | 0.94 | 0.00 |
| 756 | 172.6 | 20.401 | 0.93 | 0.00 |
| 796 | 182.6 | 20.350 | 0.93 | 0.00 |
| 836 | 192.3 | 20.361 | 0.92 | 0.00 |
| 876 | 202.7 | 20.280 | 0.92 | 0.00 |
| 915 | 216.5 | 20.507 | 0.91 | 0.00 |
| 955 | 220.4 | 20.543 | 0.91 | 0.00 |
| 995 | 239.6 | 20.645 | 0.90 | 0.00 |
| 1035 | 249.5 | 20.688 | 0.90 | 0.00 |
| 1074 | 271.8 | 20.849 | 0.88 | 0.00 |
| 1114 | 276.8 | 20.816 | 0.88 | 0.00 |
| 1154 | 292.4 | 20.932 | 0.88 | 0.00 |
| 1194 | 298.5 | 21.012 | 0.86 | 0.00 |
| 1234 | 307.6 | 20.887 | 0.87 | 0.00 |
| 1273 | 317.1 | 20.962 | 0.87 | 0.00 |
| 1313 | 330.5 | 20.968 | 0.87 | 0.00 |
| 1353 | 340.1 | 20.939 | 0.86 | 0.00 |
| 1393 | 348.4 | 21.258 | 0.84 | 0.00 |
| 1433 | 357.8 | 21.016 | 0.85 | 0.00 |
| 1472 | 375.3 | 20.963 | 0.84 | 0.00 |
| 1512 | 398.3 | 21.446 | 0.83 | 0.01 |
| 1552 | 404.6 | 21.474 | 0.82 | 0.01 |
| 1592 | 419.1 | 21.505 | 0.81 | 0.01 |
| 1631 | 434.7 | 21.374 | 0.82 | 0.01 |
| 1671 | 443.9 | 21.641 | 0.82 | 0.01 |
| 1711 | 452.7 | 21.643 | 0.80 | 0.01 |
| 1751 | 481.6 | 21.816 | 0.77 | 0.01 |
| 1791 | 496.7 | 22.014 | 0.76 | 0.01 |
| 1830 | 516.7 | 22.212 | 0.74 | 0.02 |
| 1870 | 512.1 | 22.174 | 0.74 | 0.01 |
| 1910 | 562.7 | 22.167 | 0.73 | 0.02 |
| 1950 | 560.3 | 22.250 | 0.69 | 0.02 |
| 1989 | 587.0 | 22.244 | 0.69 | 0.04 |
| 2029 | 640.3 | 23.230 | 0.56 | 0.14 |
| 2069 | 698.3 | 24.642 | 0.34 | 0.70 |
| 2109 | 765.1 | 26.604 | 0.14 | 2.74 |
| 2149 | 827.9 | 28.311 | 0.06 | 3.60 |
| 2188 | 847.5 | 29.469 | 0.02 | 9.41 |
| 2228 | 839.4 | 30.087 | 0.00 | 8.42 |
| 2268 | 861.2 | 31.330 | 0.00 | 12.04 |
| 2308 | 913.1 | 33.016 | 0.01 | 21.97 |
| 2347 | 908.2 | 33.674 | 0.00 | 16.13 |

Read in the same way, the runs give:

| Run | Order lost (K) | Flows (K) |
| --- | --- | --- |
| 1 | 2069 | 2109 |
| 2 | 1989 | 2029 |
| 3 | 2109 | 2109 |

Over 3 independent heating runs the order was lost at 2056 ± 35 K. That error is the runs' scatter, and leaves out the potential's own. It is the standard error of the mean, or half the step between rows if that is larger.

### The crystal beside its own melt

A second copy of the box was melted, and cooled to 1510 K. That melt and the crystal were each followed there for 8 ps at zero pressure. The enthalpy is from the crystal at rest. Errors are from five blocks, and are doubled, since blocks so short are correlated.

|  | Enthalpy (meV/atom) | V (Å³/atom) |
| --- | --- | --- |
| Crystal | 426.3 ± 9.8 | 21.487 ± 0.187 |
| Melt | 641.7 ± 8.1 | 30.713 ± 0.536 |

So the heat of melting at that temperature is 641.7 − 426.3 = 215 ± 13 meV per atom, and the volume changes by 30.713/21.487 − 1 = 43%. A melt that is thick at that temperature may not have had time to settle, which those errors leave out.

A surface takes away the barrier to melting, so such a melt was stacked on a slab of the crystal 42.3 Å thick, cut across the c axis where that leaves the least dipole. That gave 1344 atoms, 75.4 Å long, with two interfaces of 444 Å². Copies settled for 4 ps at each temperature and then ran for 40 ps at zero pressure. Melting takes up heat and freezing gives it out, so the enthalpy shows which side grows. The table has it in meV per atom, from the mean of each run's first three values.

| Time (ps) | 1200 K | 1350 K | 1500 K | 1650 K | 1800 K | 1960 K |
| --- | --- | --- | --- | --- | --- | --- |
| 1 | 5.8 | 7.5 | 1.5 | -6.6 | -8.0 | -13.5 |
| 3 | -4.9 | -1.2 | -1.9 | -2.8 | 2.1 | 0.2 |
| 5 | -0.9 | -6.3 | 0.4 | 9.4 | 5.8 | 13.3 |
| 7 | 2.8 | 3.5 | -2.9 | 19.6 | 25.8 | 25.1 |
| 9 | 2.5 | -3.4 | -8.2 | 19.4 | 23.0 | 33.8 |
| 11 | 1.6 | -6.3 | -6.3 | 20.4 | 25.2 | 48.3 |
| 13 | -5.3 | -10.6 | -0.1 | 15.2 | 48.6 | 71.3 |
| 15 | -2.3 | -1.6 | -3.0 | 19.3 | 50.8 | 83.4 |
| 17 | -1.8 | -3.4 | -2.7 | 26.0 | 52.6 | 90.4 |
| 19 | 0.2 | -0.6 | 7.7 | 29.6 | 65.0 | 92.1 |
| 21 | -4.1 | 3.1 | 7.8 | 35.6 | 69.6 | 90.4 |
| 23 | -6.2 | 6.8 | 8.4 | 33.2 | 66.9 | 90.6 |
| 25 | -8.2 | -2.4 | 5.0 | 36.6 | 81.6 | 80.7 |
| 27 | -4.8 | 1.1 | -4.6 | 41.9 | 87.2 | 82.0 |
| 29 | -11.9 | -4.3 | 0.1 | 59.3 | 86.6 | 92.9 |
| 31 | -8.0 | 3.7 | -5.5 | 66.1 | 104.6 | 86.9 |
| 33 | -6.8 | -4.6 | 0.1 | 57.1 | 103.6 | 98.4 |
| 35 | -17.3 | -2.0 | -10.7 | 56.9 | 106.8 | 92.6 |
| 37 | -8.7 | 2.1 | 3.2 | 66.5 | 98.9 | 93.0 |
| 39 | -7.3 | -0.6 | -0.3 | 65.9 | 102.2 | 99.2 |

The mean of the last three values, over the heat of melting of 215 meV per atom, is the run's rise, which is about the share of the box that melted between those times. It misses what melted sooner, so it can be small in a hot run whose slab has gone. Its error is from the scatter between successive values, taken 1.6 times since they are correlated. The table also gives the share of each element's atoms in the slab that ended within 1.5 Å of where they began, and the share of the melt's atoms within 0.7 Å of the crystal's lattice, carried on beyond its faces, at the start and at the end. A run melts if its rise is over 6% and over twice its error. If instead no element kept 30% of its places, its slab counts as gone, by melting while it settled, provided that a colder run melted. Otherwise it has only left its places, as sliding would do too. It grows if half the melt ends on the lattice, or if the enthalpy fell by 6% and the share on the lattice rose by 10 points, since a cold melt also gives out heat by relaxing.

| T (K) | Rise (%) | P kept (%) | S kept (%) | Cl kept (%) | Ti kept (%) | V kept (%) | Nb kept (%) | Ta kept (%) | Melt on the lattice (%) | Verdict |
| --- | --- | --- | --- | --- | --- | --- | --- | --- | --- | --- |
| 1200 | -5 ± 2 | 94 | 96 | 93 | 99 | 91 | 100 | 100 | 6 to 3 | steady |
| 1350 | 0 ± 3 | 84 | 96 | 95 | 95 | 94 | 100 | 100 | 4 to 4 | steady |
| 1500 | -1 ± 3 | 81 | 87 | 86 | 89 | 84 | 97 | 97 | 4 to 4 | steady |
| 1650 | 29 ± 3 | 38 | 51 | 49 | 55 | 50 | 62 | 62 | 3 to 3 | melts |
| 1800 | 48 ± 4 | 0 | 1 | 1 | 3 | 0 | 0 | 6 | 3 to 3 | melts |
| 1960 | 44 ± 4 | 0 | 0 | 0 | 1 | 0 | 0 | 0 | 2 to 0 | melts |

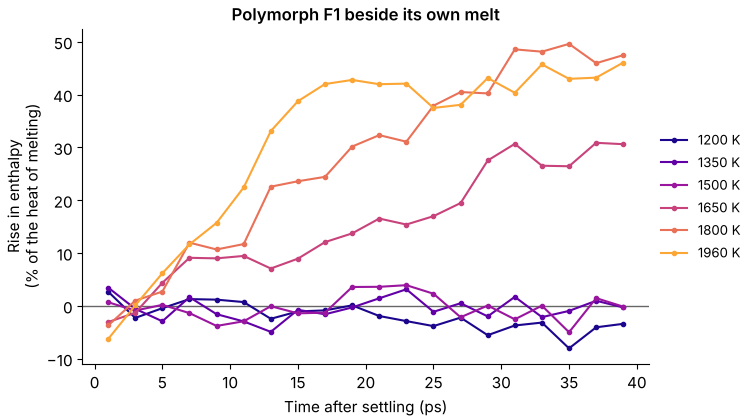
The enthalpy of a box of polymorph F1 and its melt against time, at 6 temperatures, from each run's start and as a share of the heat of melting. A rising line is melting, and a falling one is growth or a relaxing melt. A level line is a slab that neither melts nor grows, or one that has already gone.

Beside its own melt it melted from 1650 K, and at 1500 K did not clearly melt in 40 ps. It was never seen to grow, so the melting point may be well below 1650 K, and below runs in which the slab stood. A complex crystal grows far more slowly than it melts, and a slab this thin can melt a little below the bulk. This is melting to a liquid of the same composition, and a real sample may first split into other compounds, which takes longer than any of these runs.

### Runs at fixed temperatures

Independent runs began from the crystal at rest. Each settled for 10 ps and was measured for 20 ps at zero pressure, and then ran for 20 ps in its mean cell with a weak thermostat, so that the vibrations are undisturbed. The temperatures were chosen from the runs above. The enthalpy is measured from the crystal at rest, and errors are from five blocks.

| T set (K) | T found (K) | Enthalpy (meV/atom) | V (Å³/atom) | a (Å) | b (Å) | c (Å) | α (°) | β (°) | γ (°) |
| --- | --- | --- | --- | --- | --- | --- | --- | --- | --- |
| 300 | 304 | 79.9 ± 0.6 | 19.946 ± 0.024 | 10.267 ± 0.008 | 11.223 ± 0.006 | 11.233 ± 0.014 | 74.52 ± 0.08 | 110.74 ± 0.09 | 110.75 ± 0.09 |
| 600 | 600 | 159.6 ± 1.3 | 20.261 ± 0.017 | 10.321 ± 0.017 | 11.279 ± 0.025 | 11.295 ± 0.015 | 74.46 ± 0.04 | 110.70 ± 0.20 | 110.75 ± 0.16 |
| 900 | 901 | 243.0 ± 1.1 | 20.566 ± 0.024 | 10.416 ± 0.008 | 11.360 ± 0.007 | 11.311 ± 0.024 | 74.36 ± 0.10 | 110.90 ± 0.25 | 110.96 ± 0.04 |
| 1225 | 1220 | 336.3 ± 1.1 | 20.928 ± 0.050 | 10.510 ± 0.034 | 11.369 ± 0.013 | 11.382 ± 0.026 | 74.56 ± 0.15 | 110.93 ± 0.33 | 110.80 ± 0.18 |
| 1525 | 1525 | 429.7 ± 3.6 | 21.263 ± 0.065 | 10.547 ± 0.016 | 11.509 ± 0.032 | 11.395 ± 0.069 | 74.41 ± 0.20 | 110.64 ± 0.44 | 111.15 ± 0.27 |

A run that is still changing shows a drift. These are successive tenths of each measured stretch, as the enthalpy in meV per atom and V in Å³ per atom.

| Tenth | 300 K | 600 K | 900 K | 1225 K | 1525 K |
| --- | --- | --- | --- | --- | --- |
| 1 | 83.5, 19.906 | 162.4, 20.237 | 245.6, 20.712 | 335.9, 20.646 | 443.8, 21.503 |
| 2 | 80.6, 19.917 | 156.6, 20.407 | 242.5, 20.528 | 344.2, 20.877 | 438.6, 21.418 |
| 3 | 81.2, 19.938 | 153.3, 20.183 | 246.6, 20.606 | 330.3, 21.054 | 429.2, 21.263 |
| 4 | 78.7, 19.947 | 156.8, 20.298 | 235.1, 20.463 | 338.7, 21.027 | 427.4, 21.185 |
| 5 | 79.2, 19.844 | 162.3, 20.300 | 235.1, 20.450 | 338.8, 20.989 | 428.1, 21.180 |
| 6 | 78.5, 19.918 | 161.2, 20.149 | 245.4, 20.540 | 333.2, 20.920 | 438.0, 21.061 |
| 7 | 77.8, 20.020 | 159.3, 20.340 | 244.1, 20.657 | 332.1, 20.947 | 429.5, 21.146 |
| 8 | 80.5, 20.025 | 159.7, 20.191 | 242.0, 20.577 | 341.5, 21.066 | 423.1, 21.146 |
| 9 | 80.4, 20.011 | 161.5, 20.272 | 246.5, 20.561 | 334.9, 20.824 | 413.7, 21.315 |
| 10 | 79.1, 19.930 | 163.2, 20.232 | 246.7, 20.567 | 333.0, 20.927 | 425.6, 21.410 |

Straight lines were put through the runs at 300, 600, 900, 1225 and 1525 K. They take the two coldest runs, and further ones for as long as the framework stands, no element diffuses and the relaxed frame stays within 3 meV per atom of the coldest's (below). A line's slope is Σ (T − T̄) y / Σ (T − T̄)², where T is the temperature found and Σ (T − T̄)² = 937742 K². With y = ln V, the volume's expansion is 49.091/937742 = 52 ± 2 × 10⁻⁶/K. The same for a, b and c gives 24 ± 2, 19 ± 3 and 12 ± 4 × 10⁻⁶/K. With y the enthalpy in meV, the heat capacity is 268386/937742 = 0.2862 meV/K per atom, or 3.32 ± 0.05 k. The errors are from the blocks' errors, or from the points' scatter about the line where that is larger. These are means over that range with classical nuclei, and a classical harmonic crystal has exactly 3 k.

### Whether it survives

The last frame of each run was relaxed at 0 K, cell and all. A crystal that only vibrated returns to its starting energy, one that gathered defects ends above it, and an end below it is a lower structure or distortion that this box can hold. The framework counts as standing if the order's mean over the atoms is over 0.2 and some element's is over 0.3.

| T (K) | P order | S order | Cl order | Ti order | V order | Nb order | Ta order | Mean order | Relaxed energy (meV/atom) | Relaxed V (Å³/atom) | Atoms off their sites |
| --- | --- | --- | --- | --- | --- | --- | --- | --- | --- | --- | --- |
| 300 | 0.99 | 0.96 | 0.98 | 0.98 | 0.99 | 0.99 | 1.00 | 0.97 | 0.0 | 19.632 | 0 |
| 600 | 0.99 | 0.92 | 0.95 | 0.96 | 0.99 | 0.99 | 0.99 | 0.94 | 0.0 | 19.635 | 0 |
| 900 | 0.98 | 0.89 | 0.93 | 0.94 | 0.98 | 0.98 | 0.99 | 0.92 | 0.0 | 19.635 | 0 |
| 1225 | 0.97 | 0.84 | 0.89 | 0.90 | 0.97 | 0.97 | 0.98 | 0.87 | 0.0 | 19.639 | 0 |
| 1525 | 0.93 | 0.77 | 0.84 | 0.87 | 0.96 | 0.95 | 0.97 | 0.82 | 0.0 | 19.637 | 0 |

The framework stood for 50 ps at 300, 600, 900, 1225 and 1525 K. Relaxed at 0 K, the last frame from 300, 600, 900, 1225 and 1525 K returned to the starting structure. No element's own diffusion was resolved while the framework stood.

### Thermal motion

The atoms' paths were followed over the last 40 ps of each run.

The mean squared displacement of P, in Å²:

| Time (ps) | 300 K | 600 K | 900 K | 1225 K | 1525 K |
| --- | --- | --- | --- | --- | --- |
| 0.05 | 0.029 | 0.060 | 0.090 | 0.131 | 0.163 |
| 0.10 | 0.052 | 0.109 | 0.163 | 0.241 | 0.302 |
| 0.15 | 0.053 | 0.116 | 0.178 | 0.276 | 0.358 |
| 0.26 | 0.062 | 0.137 | 0.204 | 0.317 | 0.409 |
| 0.46 | 0.054 | 0.138 | 0.204 | 0.306 | 0.402 |
| 0.77 | 0.048 | 0.119 | 0.191 | 0.287 | 0.407 |
| 1.33 | 0.055 | 0.106 | 0.157 | 0.293 | 0.377 |
| 2.29 | 0.048 | 0.112 | 0.198 | 0.330 | 0.436 |
| 3.98 | 0.048 | 0.101 | 0.151 | 0.317 | 0.417 |
| 6.02 | 0.050 | 0.127 | 0.201 | 0.324 | 0.422 |
| 8.01 | 0.048 | 0.112 | 0.169 | 0.325 | 0.422 |
| 10.00 | 0.050 | 0.130 | 0.198 | 0.338 | 0.417 |
| 11.98 | 0.048 | 0.101 | 0.185 | 0.351 | 0.424 |
| 13.97 | 0.051 | 0.137 | 0.169 | 0.319 | 0.394 |
| 16.01 | 0.052 | 0.107 | 0.178 | 0.308 | 0.416 |

The mean squared displacement of S, in Å²:

| Time (ps) | 300 K | 600 K | 900 K | 1225 K | 1525 K |
| --- | --- | --- | --- | --- | --- |
| 0.05 | 0.034 | 0.070 | 0.104 | 0.146 | 0.184 |
| 0.10 | 0.048 | 0.102 | 0.156 | 0.228 | 0.299 |
| 0.15 | 0.059 | 0.124 | 0.187 | 0.273 | 0.357 |
| 0.26 | 0.054 | 0.118 | 0.176 | 0.279 | 0.371 |
| 0.46 | 0.061 | 0.141 | 0.208 | 0.312 | 0.404 |
| 0.77 | 0.049 | 0.116 | 0.182 | 0.256 | 0.368 |
| 1.33 | 0.057 | 0.109 | 0.162 | 0.262 | 0.338 |
| 2.29 | 0.051 | 0.112 | 0.181 | 0.272 | 0.360 |
| 3.98 | 0.053 | 0.101 | 0.152 | 0.255 | 0.359 |
| 6.02 | 0.054 | 0.119 | 0.182 | 0.265 | 0.368 |
| 8.01 | 0.051 | 0.111 | 0.165 | 0.263 | 0.341 |
| 10.00 | 0.051 | 0.123 | 0.181 | 0.263 | 0.359 |
| 11.98 | 0.050 | 0.105 | 0.175 | 0.274 | 0.372 |
| 13.97 | 0.048 | 0.122 | 0.166 | 0.276 | 0.358 |
| 16.01 | 0.054 | 0.113 | 0.173 | 0.252 | 0.366 |

The mean squared displacement of Cl, in Å²:

| Time (ps) | 300 K | 600 K | 900 K | 1225 K | 1525 K |
| --- | --- | --- | --- | --- | --- |
| 0.05 | 0.040 | 0.082 | 0.119 | 0.169 | 0.209 |
| 0.10 | 0.070 | 0.148 | 0.223 | 0.327 | 0.418 |
| 0.15 | 0.063 | 0.137 | 0.211 | 0.321 | 0.424 |
| 0.26 | 0.066 | 0.144 | 0.210 | 0.322 | 0.415 |
| 0.46 | 0.066 | 0.155 | 0.228 | 0.335 | 0.435 |
| 0.77 | 0.056 | 0.134 | 0.212 | 0.301 | 0.428 |
| 1.33 | 0.064 | 0.128 | 0.185 | 0.296 | 0.383 |
| 2.29 | 0.059 | 0.132 | 0.214 | 0.308 | 0.402 |
| 3.98 | 0.060 | 0.121 | 0.177 | 0.298 | 0.413 |
| 6.02 | 0.060 | 0.142 | 0.211 | 0.306 | 0.416 |
| 8.01 | 0.059 | 0.125 | 0.187 | 0.312 | 0.398 |
| 10.00 | 0.056 | 0.144 | 0.210 | 0.307 | 0.415 |
| 11.98 | 0.061 | 0.122 | 0.207 | 0.321 | 0.428 |
| 13.97 | 0.055 | 0.141 | 0.186 | 0.311 | 0.417 |
| 16.01 | 0.060 | 0.131 | 0.197 | 0.302 | 0.406 |

The mean squared displacement of Ti, in Å²:

| Time (ps) | 300 K | 600 K | 900 K | 1225 K | 1525 K |
| --- | --- | --- | --- | --- | --- |
| 0.05 | 0.025 | 0.052 | 0.077 | 0.110 | 0.138 |
| 0.10 | 0.043 | 0.092 | 0.141 | 0.210 | 0.274 |
| 0.15 | 0.054 | 0.117 | 0.180 | 0.272 | 0.359 |
| 0.26 | 0.046 | 0.100 | 0.148 | 0.246 | 0.333 |
| 0.46 | 0.053 | 0.123 | 0.180 | 0.283 | 0.375 |
| 0.77 | 0.042 | 0.099 | 0.154 | 0.231 | 0.350 |
| 1.33 | 0.049 | 0.096 | 0.145 | 0.243 | 0.314 |
| 2.29 | 0.045 | 0.099 | 0.159 | 0.243 | 0.325 |
| 3.98 | 0.046 | 0.089 | 0.133 | 0.232 | 0.335 |
| 6.02 | 0.047 | 0.100 | 0.158 | 0.239 | 0.339 |
| 8.01 | 0.044 | 0.097 | 0.149 | 0.240 | 0.322 |
| 10.00 | 0.044 | 0.103 | 0.158 | 0.246 | 0.318 |
| 11.98 | 0.043 | 0.088 | 0.151 | 0.248 | 0.352 |
| 13.97 | 0.041 | 0.104 | 0.141 | 0.252 | 0.316 |
| 16.01 | 0.046 | 0.098 | 0.151 | 0.238 | 0.344 |

The mean squared displacement of V, in Å²:

| Time (ps) | 300 K | 600 K | 900 K | 1225 K | 1525 K |
| --- | --- | --- | --- | --- | --- |
| 0.05 | 0.027 | 0.056 | 0.082 | 0.116 | 0.146 |
| 0.10 | 0.047 | 0.102 | 0.158 | 0.235 | 0.312 |
| 0.15 | 0.052 | 0.113 | 0.174 | 0.265 | 0.363 |
| 0.26 | 0.046 | 0.103 | 0.154 | 0.241 | 0.330 |
| 0.46 | 0.051 | 0.129 | 0.192 | 0.273 | 0.371 |
| 0.77 | 0.043 | 0.112 | 0.179 | 0.244 | 0.353 |
| 1.33 | 0.048 | 0.097 | 0.144 | 0.226 | 0.306 |
| 2.29 | 0.042 | 0.104 | 0.171 | 0.247 | 0.344 |
| 3.98 | 0.045 | 0.094 | 0.131 | 0.238 | 0.339 |
| 6.02 | 0.044 | 0.117 | 0.181 | 0.237 | 0.369 |
| 8.01 | 0.044 | 0.093 | 0.141 | 0.254 | 0.313 |
| 10.00 | 0.045 | 0.115 | 0.168 | 0.237 | 0.345 |
| 11.98 | 0.046 | 0.090 | 0.160 | 0.251 | 0.344 |
| 13.97 | 0.042 | 0.123 | 0.148 | 0.250 | 0.324 |
| 16.01 | 0.047 | 0.104 | 0.164 | 0.211 | 0.344 |

The mean squared displacement of Nb, in Å²:

| Time (ps) | 300 K | 600 K | 900 K | 1225 K | 1525 K |
| --- | --- | --- | --- | --- | --- |
| 0.05 | 0.014 | 0.029 | 0.043 | 0.061 | 0.077 |
| 0.10 | 0.027 | 0.059 | 0.085 | 0.129 | 0.166 |
| 0.15 | 0.037 | 0.078 | 0.115 | 0.176 | 0.232 |
| 0.26 | 0.036 | 0.077 | 0.107 | 0.174 | 0.235 |
| 0.46 | 0.038 | 0.088 | 0.123 | 0.193 | 0.265 |
| 0.77 | 0.030 | 0.073 | 0.109 | 0.154 | 0.239 |
| 1.33 | 0.036 | 0.070 | 0.098 | 0.165 | 0.214 |
| 2.29 | 0.032 | 0.069 | 0.110 | 0.172 | 0.226 |
| 3.98 | 0.032 | 0.061 | 0.087 | 0.161 | 0.232 |
| 6.02 | 0.035 | 0.075 | 0.109 | 0.168 | 0.246 |
| 8.01 | 0.032 | 0.069 | 0.090 | 0.164 | 0.215 |
| 10.00 | 0.031 | 0.076 | 0.104 | 0.164 | 0.215 |
| 11.98 | 0.032 | 0.068 | 0.101 | 0.166 | 0.225 |
| 13.97 | 0.031 | 0.083 | 0.095 | 0.187 | 0.235 |
| 16.01 | 0.038 | 0.067 | 0.108 | 0.149 | 0.243 |

The mean squared displacement of Ta, in Å²:

| Time (ps) | 300 K | 600 K | 900 K | 1225 K | 1525 K |
| --- | --- | --- | --- | --- | --- |
| 0.05 | 0.009 | 0.019 | 0.027 | 0.038 | 0.047 |
| 0.10 | 0.025 | 0.053 | 0.075 | 0.107 | 0.135 |
| 0.15 | 0.039 | 0.083 | 0.117 | 0.172 | 0.218 |
| 0.26 | 0.045 | 0.096 | 0.132 | 0.212 | 0.277 |
| 0.46 | 0.043 | 0.094 | 0.129 | 0.214 | 0.275 |
| 0.77 | 0.031 | 0.076 | 0.111 | 0.164 | 0.254 |
| 1.33 | 0.038 | 0.074 | 0.109 | 0.190 | 0.238 |
| 2.29 | 0.035 | 0.073 | 0.117 | 0.182 | 0.236 |
| 3.98 | 0.036 | 0.064 | 0.089 | 0.165 | 0.230 |
| 6.02 | 0.038 | 0.076 | 0.110 | 0.180 | 0.235 |
| 8.01 | 0.036 | 0.072 | 0.104 | 0.163 | 0.224 |
| 10.00 | 0.033 | 0.085 | 0.114 | 0.178 | 0.248 |
| 11.98 | 0.031 | 0.071 | 0.116 | 0.174 | 0.259 |
| 13.97 | 0.030 | 0.083 | 0.104 | 0.182 | 0.242 |
| 16.01 | 0.041 | 0.072 | 0.103 | 0.173 | 0.253 |

U is the variance of an atom's position along one direction, for the atoms that kept to one site, with their mean position over each picosecond within 1 Å of it, and B = 8π²U is the thermal factor that diffraction would measure. Their errors are from the scatter among copies of one site, and from how far the run was off its temperature, and are doubled, since the copies don't move independently. The counts and the furthest move compare an atom's mean position in the last picosecond with that in the first, so they leave out vibration and fast turning. D is a sixth of the slope of the mean squared displacement, between a tenth and four tenths of the run. It is resolved if it's over three times its error, from resampling the atoms, and ten atoms went beyond 2 Å, or if it's over twice its error and five went beyond 6 Å. The element then diffuses if two went beyond 6 Å, and otherwise D is an upper limit. Short of that, it changes place if any atom went beyond 2 Å, and strays if over a quarter of its atoms didn't keep to one site. Otherwise it vibrates, off its site if half its atoms ended over 0.5 Å from any.

| T (K) | Element | Atoms | Kept one site | Median from a site (Å) | U (Å²) | B (Å²) | Over 2 Å | Over 6 Å | Furthest (Å) | D (cm²/s) | Verdict |
| --- | --- | --- | --- | --- | --- | --- | --- | --- | --- | --- | --- |
| 300 | P | 16 | 16 | 0.02 | 0.0082 ± 0.0003 | 0.65 ± 0.03 | 0 | 0 | 0.1 | not resolved | vibrates |
| 300 | S | 256 | 256 | 0.02 | 0.0085 ± 0.0003 | 0.67 ± 0.02 | 0 | 0 | 0.1 | not resolved | vibrates |
| 300 | Cl | 64 | 64 | 0.02 | 0.0097 ± 0.0003 | 0.77 ± 0.03 | 0 | 0 | 0.1 | not resolved | vibrates |
| 300 | Ti | 64 | 64 | 0.01 | 0.0073 ± 0.0002 | 0.58 ± 0.02 | 0 | 0 | 0.0 | not resolved | vibrates |
| 300 | V | 16 | 16 | 0.02 | 0.0073 ± 0.0003 | 0.58 ± 0.02 | 0 | 0 | 0.0 | not resolved | vibrates |
| 300 | Nb | 16 | 16 | 0.02 | 0.0053 ± 0.0003 | 0.41 ± 0.02 | 0 | 0 | 0.0 | not resolved | vibrates |
| 300 | Ta | 16 | 16 | 0.02 | 0.0058 ± 0.0003 | 0.46 ± 0.03 | 0 | 0 | 0.1 | not resolved | vibrates |
| 600 | P | 16 | 16 | 0.04 | 0.0198 ± 0.0004 | 1.56 ± 0.03 | 0 | 0 | 0.1 | not resolved | vibrates |
| 600 | S | 256 | 256 | 0.04 | 0.0193 ± 0.0001 | 1.53 ± 0.01 | 0 | 0 | 0.1 | not resolved | vibrates |
| 600 | Cl | 64 | 64 | 0.03 | 0.0225 ± 0.0002 | 1.77 ± 0.02 | 0 | 0 | 0.1 | not resolved | vibrates |
| 600 | Ti | 64 | 64 | 0.03 | 0.0168 ± 0.0002 | 1.32 ± 0.02 | 0 | 0 | 0.1 | not resolved | vibrates |
| 600 | V | 16 | 16 | 0.04 | 0.0178 ± 0.0002 | 1.41 ± 0.02 | 0 | 0 | 0.1 | not resolved | vibrates |
| 600 | Nb | 16 | 16 | 0.03 | 0.0121 ± 0.0002 | 0.96 ± 0.02 | 0 | 0 | 0.1 | not resolved | vibrates |
| 600 | Ta | 16 | 16 | 0.04 | 0.0129 ± 0.0004 | 1.02 ± 0.03 | 0 | 0 | 0.1 | not resolved | vibrates |
| 900 | P | 16 | 16 | 0.03 | 0.0304 ± 0.0006 | 2.40 ± 0.05 | 0 | 0 | 0.1 | not resolved | vibrates |
| 900 | S | 256 | 256 | 0.05 | 0.0290 ± 0.0002 | 2.29 ± 0.02 | 0 | 0 | 0.1 | not resolved | vibrates |
| 900 | Cl | 64 | 64 | 0.04 | 0.0338 ± 0.0005 | 2.67 ± 0.04 | 0 | 0 | 0.1 | not resolved | vibrates |
| 900 | Ti | 64 | 64 | 0.05 | 0.0252 ± 0.0004 | 1.99 ± 0.03 | 0 | 0 | 0.1 | not resolved | vibrates |
| 900 | V | 16 | 16 | 0.04 | 0.0273 ± 0.0008 | 2.15 ± 0.06 | 0 | 0 | 0.1 | not resolved | vibrates |
| 900 | Nb | 16 | 16 | 0.03 | 0.0173 ± 0.0005 | 1.36 ± 0.04 | 0 | 0 | 0.1 | not resolved | vibrates |
| 900 | Ta | 16 | 16 | 0.05 | 0.0180 ± 0.0007 | 1.42 ± 0.06 | 0 | 0 | 0.1 | not resolved | vibrates |
| 1225 | P | 16 | 13 | 0.06 | 0.0463 ± 0.0036 | 3.65 ± 0.28 | 0 | 0 | 0.9 | not resolved | vibrates |
| 1225 | S | 256 | 256 | 0.07 | 0.0436 ± 0.0005 | 3.45 ± 0.04 | 0 | 0 | 0.2 | not resolved | vibrates |
| 1225 | Cl | 64 | 64 | 0.07 | 0.0504 ± 0.0007 | 3.98 ± 0.06 | 0 | 0 | 0.2 | not resolved | vibrates |
| 1225 | Ti | 64 | 64 | 0.06 | 0.0397 ± 0.0006 | 3.13 ± 0.05 | 0 | 0 | 0.2 | not resolved | vibrates |
| 1225 | V | 16 | 16 | 0.07 | 0.0401 ± 0.0014 | 3.17 ± 0.11 | 0 | 0 | 0.1 | not resolved | vibrates |
| 1225 | Nb | 16 | 16 | 0.05 | 0.0270 ± 0.0010 | 2.13 ± 0.08 | 0 | 0 | 0.1 | not resolved | vibrates |
| 1225 | Ta | 16 | 16 | 0.06 | 0.0285 ± 0.0009 | 2.25 ± 0.07 | 0 | 0 | 0.1 | not resolved | vibrates |
| 1525 | P | 16 | 12 | 0.07 | 0.0605 ± 0.0035 | 4.78 ± 0.28 | 0 | 0 | 0.2 | not resolved | vibrates |
| 1525 | S | 256 | 256 | 0.10 | 0.0593 ± 0.0005 | 4.68 ± 0.04 | 0 | 0 | 0.4 | not resolved | vibrates |
| 1525 | Cl | 64 | 64 | 0.09 | 0.0676 ± 0.0009 | 5.34 ± 0.07 | 0 | 0 | 0.3 | not resolved | vibrates |
| 1525 | Ti | 64 | 64 | 0.09 | 0.0549 ± 0.0007 | 4.33 ± 0.05 | 0 | 0 | 0.2 | not resolved | vibrates |
| 1525 | V | 16 | 16 | 0.09 | 0.0557 ± 0.0018 | 4.40 ± 0.14 | 0 | 0 | 0.2 | not resolved | vibrates |
| 1525 | Nb | 16 | 16 | 0.10 | 0.0379 ± 0.0014 | 2.99 ± 0.11 | 0 | 0 | 0.1 | not resolved | vibrates |
| 1525 | Ta | 16 | 16 | 0.09 | 0.0389 ± 0.0012 | 3.07 ± 0.10 | 0 | 0 | 0.2 | not resolved | vibrates |

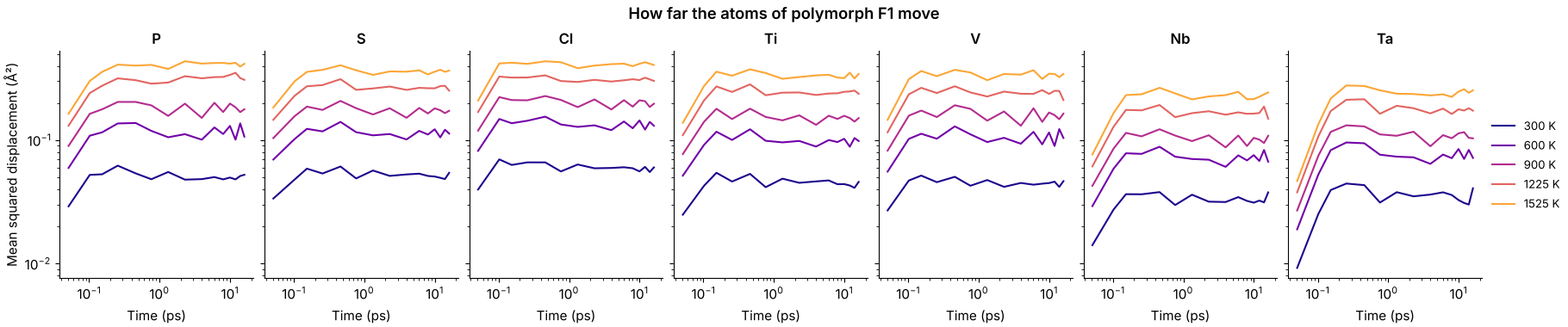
Each element's mean squared displacement against time in polymorph F1, with no defects put in. A level line is bounded motion, such as vibration or a group's turning, and one that keeps rising is hopping, diffusion or the sliding of layers or chains.

### Radial distributions

g(r) is the density of one element's atoms at a distance r from another's, over their mean density. It was gathered in the mean cell in steps of 0.05 Å, and is printed in steps of 0.1 Å from the first that isn't empty.

At 300 K:

| r (Å) | P–P | P–S | P–Cl | P–Ti | P–V | P–Nb | P–Ta | S–S | S–Cl | S–Ti | S–V | S–Nb | S–Ta | Cl–Cl | Cl–Ti | Cl–V | Cl–Nb | Cl–Ta | Ti–Ti | Ti–V | Ti–Nb | Ti–Ta | V–V | V–Nb | V–Ta | Nb–Nb | Nb–Ta | Ta–Ta |
| --- | --- | --- | --- | --- | --- | --- | --- | --- | --- | --- | --- | --- | --- | --- | --- | --- | --- | --- | --- | --- | --- | --- | --- | --- | --- | --- | --- | --- |
| 1.95 | 0 | 0.01 | 0 | 0 | 0 | 0 | 0 | 0.37 | 0 | 0 | 0 | 0 | 0 | 0 | 0 | 0 | 0 | 0 | 0 | 0 | 0 | 0 | 0 | 0 | 0 | 0 | 0 | 0 |
| 2.05 | 0 | 3.80 | 0 | 0 | 0 | 0 | 0 | 2.66 | 0 | 0 | 0 | 0 | 0 | 0 | 0 | 0 | 0 | 0 | 0 | 0 | 0 | 0 | 0 | 0 | 0 | 0 | 0 | 0 |
| 2.15 | 0 | 10.83 | 0 | 0 | 0 | 0 | 0 | 0.28 | 0 | 0.01 | 0 | 0 | 0 | 0 | 0 | 0 | 0 | 0 | 0 | 0 | 0 | 0 | 0 | 0 | 0 | 0 | 0 | 0 |
| 2.25 | 0 | 3.25 | 0 | 0 | 0 | 0 | 0 | 0 | 0 | 0.94 | 0.01 | 0 | 0 | 0 | 1.43 | 0.16 | 0 | 0 | 0 | 0 | 0 | 0 | 0 | 0 | 0 | 0 | 0 | 0 |
| 2.35 | 0 | 0.14 | 0 | 0 | 0 | 0 | 0 | 0 | 0 | 4.38 | 1.18 | 0.33 | 0.58 | 0 | 7.30 | 4.59 | 0 | 0 | 0 | 0 | 0 | 0 | 0 | 0 | 0 | 0 | 0 | 0 |
| 2.45 | 0 | 0.01 | 0 | 0 | 0 | 0 | 0 | 0 | 0 | 8.73 | 7.22 | 8.65 | 11.73 | 0 | 8.81 | 17.14 | 0 | 0 | 0 | 0 | 0 | 0 | 0 | 0 | 0 | 0 | 0 | 0 |
| 2.55 | 0 | 0 | 0 | 0 | 0 | 0 | 0 | 0 | 0 | 6.76 | 7.30 | 16.03 | 16.21 | 0 | 7.31 | 11.28 | 0 | 0 | 0 | 0 | 0 | 0 | 0 | 0 | 0 | 0 | 0 | 0 |
| 2.65 | 0 | 0 | 0.02 | 0 | 0 | 0 | 0 | 0 | 0 | 2.17 | 1.78 | 7.70 | 5.53 | 0 | 4.36 | 2.61 | 0 | 0 | 0 | 0 | 0 | 0 | 0 | 0 | 0 | 0 | 0 | 0 |
| 2.75 | 0 | 0 | 0.37 | 0 | 0 | 0 | 0 | 0 | 0 | 0.58 | 0.16 | 1.30 | 0.55 | 0 | 1.56 | 0.15 | 0 | 0 | 0.01 | 0 | 0 | 0 | 0 | 0 | 0 | 0 | 0 | 0 |
| 2.85 | 0 | 0 | 3.51 | 0 | 0 | 0 | 0 | 0.04 | 0 | 0.10 | 0 | 0.04 | 0.03 | 0 | 0.40 | 0.05 | 0 | 0 | 0.31 | 0 | 0 | 0 | 0 | 0 | 0 | 0 | 0 | 0 |
| 2.95 | 0 | 0 | 10.26 | 0 | 0 | 0 | 0 | 0.37 | 0.04 | 0.01 | 0 | 0 | 0 | 0.02 | 0.09 | 0 | 0 | 0 | 2.07 | 0 | 0 | 0 | 0 | 0 | 0 | 3.22 | 0 | 0 |
| 3.05 | 0 | 0 | 12.63 | 0 | 0.06 | 0 | 0 | 1.08 | 0.24 | 0 | 0 | 0 | 0 | 0.25 | 0 | 0 | 0 | 0 | 3.05 | 0.36 | 0 | 0 | 0 | 0 | 0 | 19.45 | 0 | 0 |
| 3.15 | 0 | 0 | 7.41 | 0 | 0.28 | 0 | 0 | 2.08 | 1.03 | 0 | 0 | 0 | 0 | 1.74 | 0 | 0 | 0 | 0 | 0.63 | 2.80 | 0 | 0.37 | 0 | 0 | 0 | 19.73 | 0 | 0 |
| 3.25 | 0 | 0 | 1.83 | 0.38 | 2.61 | 0.16 | 0 | 3.10 | 2.33 | 0 | 0 | 0 | 0 | 4.26 | 0 | 0 | 0 | 0 | 0.17 | 7.13 | 0.01 | 2.35 | 0 | 0 | 0 | 3.69 | 0 | 0 |
| 3.35 | 0 | 0 | 0.20 | 3.16 | 14.72 | 4.11 | 0 | 3.91 | 3.21 | 0 | 0 | 0 | 0 | 6.97 | 0 | 0 | 0 | 0 | 0.92 | 6.81 | 0.50 | 7.38 | 0 | 0 | 0 | 0.10 | 0 | 0 |
| 3.45 | 0 | 0.02 | 0 | 4.47 | 30.26 | 19.05 | 0 | 3.58 | 3.14 | 0 | 0 | 0 | 0 | 7.55 | 0 | 0 | 0 | 0 | 1.05 | 2.65 | 2.37 | 6.61 | 0 | 0 | 0 | 0 | 0 | 0 |
| 3.55 | 0 | 0.21 | 0 | 1.39 | 20.16 | 11.81 | 0 | 2.33 | 2.47 | 0 | 0 | 0 | 0 | 6.68 | 0 | 0 | 0 | 0 | 0.37 | 0.61 | 3.84 | 2.86 | 0 | 0 | 0 | 0 | 0 | 0 |
| 3.65 | 0 | 0.51 | 0 | 0.09 | 5.36 | 1.50 | 0 | 1.27 | 1.79 | 0 | 0 | 0 | 0 | 3.65 | 0.03 | 0 | 0 | 0 | 0.66 | 0.06 | 1.91 | 3.27 | 0 | 0.13 | 0 | 0 | 0 | 0 |
| 3.75 | 0 | 0.70 | 0 | 0.21 | 0.49 | 0.08 | 0 | 0.79 | 1.64 | 0 | 0 | 0 | 0 | 1.29 | 0.35 | 0 | 0 | 0 | 1.91 | 0.46 | 0.21 | 6.64 | 0 | 2.21 | 0 | 0 | 0 | 0 |
| 3.85 | 0 | 0.66 | 0 | 1.24 | 0 | 0 | 0 | 0.91 | 1.29 | 0.04 | 0 | 0 | 0 | 0.28 | 0.96 | 0.01 | 0 | 0 | 3.11 | 2.28 | 0.03 | 4.41 | 0 | 11.22 | 0 | 0 | 0.30 | 0 |
| 3.95 | 0 | 1.02 | 0 | 3.66 | 0 | 0 | 0 | 1.14 | 0.94 | 0.20 | 0.03 | 0.15 | 0.01 | 0.06 | 1.34 | 0.10 | 0 | 0.01 | 3.66 | 2.87 | 0.12 | 1.89 | 0 | 11.64 | 0 | 0 | 5.56 | 0 |
| 4.05 | 0 | 1.37 | 0 | 5.03 | 0 | 0 | 0 | 1.00 | 0.51 | 0.43 | 0.29 | 0.81 | 0.04 | 0 | 0.80 | 0.59 | 0 | 0.14 | 2.48 | 1.37 | 1.20 | 2.97 | 0 | 3.38 | 0 | 0 | 14.06 | 0 |
| 4.15 | 0 | 0.83 | 0 | 2.68 | 0 | 0 | 0 | 0.55 | 0.22 | 0.76 | 1.07 | 1.44 | 0.28 | 0 | 0.42 | 2.78 | 0 | 1.15 | 1.57 | 0.16 | 3.04 | 2.34 | 0 | 0.50 | 0 | 0 | 6.49 | 0 |
| 4.25 | 0 | 0.59 | 0 | 0.76 | 0 | 0 | 0 | 0.25 | 0.07 | 1.64 | 2.04 | 1.19 | 1.06 | 0 | 0.81 | 3.98 | 0 | 3.37 | 0.71 | 0.01 | 1.72 | 0.44 | 0 | 0 | 0 | 0 | 0.60 | 0 |
| 4.35 | 0 | 1.36 | 0.02 | 0.06 | 0 | 0 | 0 | 0.14 | 0.08 | 2.13 | 2.22 | 1.41 | 1.35 | 0 | 1.44 | 3.08 | 0 | 4.53 | 0.08 | 0 | 0.29 | 0.04 | 0 | 0 | 0 | 0 | 0 | 0 |
| 4.45 | 0 | 2.30 | 0.06 | 0.26 | 0 | 0 | 0 | 0.46 | 0.29 | 1.73 | 1.75 | 1.31 | 0.82 | 0 | 1.14 | 1.42 | 0.03 | 2.23 | 0.01 | 0 | 0.01 | 0 | 0 | 0 | 0 | 0 | 0 | 0 |
| 4.55 | 0 | 2.25 | 0.12 | 0.85 | 0 | 0 | 0 | 1.03 | 0.74 | 1.18 | 1.20 | 0.82 | 0.87 | 0 | 0.66 | 0.19 | 0.23 | 0.34 | 0.03 | 0 | 0.03 | 0 | 0 | 0 | 0.49 | 0 | 0 | 0 |
| 4.65 | 0 | 1.43 | 0.64 | 1.79 | 0 | 0 | 0 | 0.98 | 1.18 | 0.89 | 1.10 | 0.72 | 1.21 | 0 | 0.57 | 0.03 | 1.10 | 0.12 | 0.38 | 0 | 0.60 | 0 | 0 | 0 | 2.92 | 0 | 0 | 0 |
| 4.75 | 0 | 1.09 | 1.32 | 1.35 | 0 | 0 | 0 | 0.94 | 1.69 | 0.66 | 1.06 | 0.94 | 0.81 | 0 | 0.85 | 0.01 | 2.27 | 0.37 | 0.89 | 0 | 1.89 | 0 | 0 | 0 | 7.48 | 0 | 0 | 0 |
| 4.85 | 0 | 0.84 | 2.22 | 0.74 | 0 | 0 | 0 | 1.42 | 1.71 | 0.46 | 0.87 | 0.76 | 0.34 | 0 | 1.21 | 0 | 3.47 | 1.37 | 0.78 | 0 | 1.65 | 0 | 0 | 0 | 6.62 | 0 | 0 | 0 |
| 4.95 | 0 | 1.33 | 2.36 | 0.06 | 0 | 0 | 0 | 1.29 | 1.31 | 0.35 | 0.46 | 0.42 | 0.28 | 0 | 1.51 | 0 | 3.58 | 2.69 | 0.29 | 0 | 0.57 | 0 | 0 | 0 | 1.72 | 0 | 0 | 0 |
| 5.05 | 0 | 1.50 | 1.61 | 0.02 | 0 | 0 | 0 | 0.57 | 0.98 | 0.42 | 0.31 | 0.44 | 0.55 | 0 | 2.04 | 0.02 | 2.68 | 2.90 | 0.03 | 0 | 0.07 | 0 | 0 | 0 | 0.16 | 0 | 0 | 0 |
| 5.15 | 0 | 1.41 | 0.69 | 0 | 0 | 0 | 0 | 0.27 | 0.81 | 0.71 | 0.39 | 1.07 | 0.95 | 0 | 2.52 | 0.11 | 1.92 | 1.24 | 0.01 | 0 | 0 | 0 | 0 | 0 | 0.02 | 0 | 0 | 0 |
| 5.25 | 0 | 1.05 | 0.17 | 0 | 0 | 0 | 0 | 0.35 | 0.63 | 1.28 | 1.24 | 1.63 | 1.53 | 0 | 2.10 | 0.79 | 1.30 | 0.29 | 0 | 0 | 0 | 0 | 0 | 0 | 0 | 0 | 0 | 0 |
| 5.35 | 0 | 0.66 | 0.17 | 0 | 0 | 0.02 | 0 | 0.49 | 0.49 | 2.00 | 2.11 | 1.06 | 2.55 | 0.02 | 0.86 | 2.83 | 0.96 | 0.23 | 0 | 0 | 0 | 0 | 0 | 0 | 0 | 0 | 0 | 0 |
| 5.45 | 0 | 0.36 | 0.71 | 0.01 | 0 | 0.04 | 0.08 | 0.55 | 0.35 | 2.43 | 2.58 | 1.41 | 3.02 | 0.08 | 0.26 | 4.63 | 0.48 | 1.44 | 0 | 0 | 0.05 | 0 | 0 | 0 | 0 | 0 | 0 | 0 |
| 5.55 | 0 | 0.31 | 2.19 | 0.06 | 0 | 0.66 | 0.88 | 0.61 | 0.35 | 2.29 | 2.11 | 2.47 | 2.46 | 0.34 | 0.32 | 4.09 | 0.69 | 3.06 | 0.08 | 0.05 | 0.57 | 0 | 0 | 0 | 0 | 0 | 0 | 0 |
| 5.65 | 0 | 0.39 | 2.38 | 0.31 | 0 | 3.10 | 5.01 | 0.81 | 0.49 | 1.98 | 1.22 | 2.25 | 1.95 | 0.91 | 0.69 | 1.76 | 1.66 | 3.99 | 0.37 | 0.30 | 1.21 | 0 | 0 | 0 | 0 | 0 | 0 | 0 |
| 5.75 | 0 | 0.77 | 1.29 | 0.98 | 0 | 5.88 | 9.82 | 1.09 | 0.90 | 1.55 | 0.64 | 1.40 | 1.35 | 1.55 | 1.01 | 0.49 | 2.07 | 3.12 | 0.75 | 1.20 | 1.21 | 0 | 0 | 0 | 0.02 | 0 | 0 | 0 |
| 5.85 | 0 | 1.48 | 0.28 | 2.20 | 0 | 3.19 | 8.26 | 1.19 | 1.46 | 1.01 | 0.46 | 1.13 | 0.95 | 2.24 | 1.15 | 0.07 | 2.59 | 1.61 | 1.20 | 2.75 | 0.77 | 0 | 0 | 0 | 0.17 | 0 | 0 | 0 |
| 5.95 | 0 | 1.97 | 0.03 | 3.40 | 0 | 0.53 | 2.41 | 1.19 | 1.79 | 0.73 | 0.64 | 0.87 | 0.62 | 1.89 | 1.13 | 0.05 | 3.20 | 0.42 | 1.98 | 3.27 | 1.41 | 0.01 | 0 | 0 | 0.91 | 0 | 0 | 0 |

At 600 K:

| r (Å) | P–P | P–S | P–Cl | P–Ti | P–V | P–Nb | P–Ta | S–S | S–Cl | S–Ti | S–V | S–Nb | S–Ta | Cl–Cl | Cl–Ti | Cl–V | Cl–Nb | Cl–Ta | Ti–Ti | Ti–V | Ti–Nb | Ti–Ta | V–V | V–Nb | V–Ta | Nb–Nb | Nb–Ta | Ta–Ta |
| --- | --- | --- | --- | --- | --- | --- | --- | --- | --- | --- | --- | --- | --- | --- | --- | --- | --- | --- | --- | --- | --- | --- | --- | --- | --- | --- | --- | --- |
| 1.85 | 0 | 0 | 0 | 0 | 0 | 0 | 0 | 0.01 | 0 | 0 | 0 | 0 | 0 | 0 | 0 | 0 | 0 | 0 | 0 | 0 | 0 | 0 | 0 | 0 | 0 | 0 | 0 | 0 |
| 1.95 | 0 | 0.32 | 0 | 0 | 0 | 0 | 0 | 0.65 | 0 | 0 | 0 | 0 | 0 | 0 | 0 | 0 | 0 | 0 | 0 | 0 | 0 | 0 | 0 | 0 | 0 | 0 | 0 | 0 |
| 2.05 | 0 | 4.20 | 0 | 0 | 0 | 0 | 0 | 2.10 | 0 | 0 | 0 | 0 | 0 | 0 | 0 | 0 | 0 | 0 | 0 | 0 | 0 | 0 | 0 | 0 | 0 | 0 | 0 | 0 |
| 2.15 | 0 | 8.81 | 0 | 0 | 0 | 0 | 0 | 0.58 | 0 | 0.12 | 0.01 | 0 | 0 | 0 | 0.18 | 0.09 | 0 | 0 | 0 | 0 | 0 | 0 | 0 | 0 | 0 | 0 | 0 | 0 |
| 2.25 | 0 | 4.03 | 0 | 0 | 0 | 0 | 0 | 0.02 | 0 | 1.39 | 0.22 | 0.01 | 0.05 | 0 | 2.25 | 1.09 | 0 | 0 | 0 | 0 | 0 | 0 | 0 | 0 | 0 | 0 | 0 | 0 |
| 2.35 | 0 | 0.77 | 0 | 0 | 0 | 0 | 0 | 0 | 0 | 4.66 | 2.30 | 1.39 | 2.43 | 0 | 6.84 | 6.26 | 0 | 0 | 0 | 0 | 0 | 0 | 0 | 0 | 0 | 0 | 0 | 0 |
| 2.45 | 0 | 0.07 | 0 | 0 | 0 | 0 | 0 | 0 | 0 | 7.39 | 5.54 | 8.58 | 10.87 | 0 | 7.95 | 12.13 | 0 | 0 | 0 | 0 | 0 | 0 | 0 | 0 | 0 | 0 | 0 | 0 |
| 2.55 | 0 | 0 | 0.13 | 0 | 0 | 0 | 0 | 0 | 0 | 5.93 | 5.75 | 13.34 | 12.77 | 0 | 6.70 | 9.96 | 0 | 0 | 0 | 0 | 0 | 0 | 0 | 0 | 0 | 0 | 0 | 0 |
| 2.65 | 0 | 0 | 0.28 | 0 | 0 | 0 | 0 | 0 | 0 | 2.93 | 2.87 | 8.05 | 6.70 | 0 | 4.07 | 4.75 | 0 | 0 | 0 | 0 | 0 | 0 | 0 | 0 | 0 | 0 | 0 | 0 |
| 2.75 | 0 | 0 | 1.47 | 0 | 0 | 0 | 0 | 0.01 | 0.01 | 1.01 | 0.83 | 2.47 | 1.90 | 0 | 2.14 | 1.42 | 0 | 0 | 0.14 | 0 | 0 | 0 | 0 | 0 | 0 | 0.15 | 0 | 0 |
| 2.85 | 0 | 0 | 3.90 | 0 | 0 | 0 | 0 | 0.11 | 0.03 | 0.32 | 0.21 | 0.48 | 0.27 | 0 | 0.85 | 0.32 | 0 | 0 | 0.64 | 0.02 | 0 | 0 | 0 | 0 | 0 | 0.70 | 0 | 0 |
| 2.95 | 0 | 0 | 7.93 | 0 | 0.07 | 0 | 0 | 0.48 | 0.14 | 0.09 | 0.03 | 0.06 | 0.02 | 0.20 | 0.37 | 0.10 | 0 | 0 | 1.45 | 0.20 | 0 | 0 | 0 | 0 | 0 | 4.73 | 0 | 0 |
| 3.05 | 0 | 0 | 9.17 | 0.02 | 0.31 | 0 | 0 | 1.24 | 0.42 | 0.03 | 0 | 0 | 0 | 0.81 | 0.07 | 0.03 | 0 | 0 | 2.33 | 1.01 | 0 | 0.05 | 0 | 0 | 0 | 14.56 | 0 | 0 |
| 3.15 | 0 | 0 | 7.06 | 0.14 | 1.73 | 0.12 | 0 | 2.09 | 1.13 | 0.01 | 0 | 0 | 0 | 2.39 | 0.03 | 0 | 0 | 0 | 1.14 | 2.01 | 0.03 | 1.04 | 0 | 0 | 0 | 14.51 | 0 | 0 |
| 3.25 | 0 | 0 | 4.09 | 0.88 | 5.92 | 1.14 | 0 | 2.85 | 2.04 | 0 | 0 | 0 | 0 | 4.33 | 0.03 | 0 | 0 | 0 | 0.61 | 4.79 | 0.27 | 3.07 | 0 | 0 | 0 | 9.76 | 0 | 0 |
| 3.35 | 0 | 0.02 | 1.43 | 2.62 | 14.69 | 5.86 | 0 | 3.35 | 2.69 | 0 | 0 | 0 | 0 | 6.03 | 0.01 | 0 | 0 | 0 | 0.76 | 5.65 | 0.92 | 5.14 | 0 | 0 | 0 | 1.76 | 0 | 0 |
| 3.45 | 0 | 0.08 | 0.62 | 3.42 | 19.66 | 12.56 | 0 | 3.21 | 2.77 | 0 | 0 | 0 | 0 | 6.30 | 0.01 | 0 | 0 | 0 | 0.94 | 4.04 | 1.92 | 5.61 | 0 | 0 | 0 | 0.10 | 0 | 0 |
| 3.55 | 0 | 0.25 | 0.12 | 1.80 | 18.07 | 12.42 | 0 | 2.42 | 2.56 | 0 | 0 | 0 | 0 | 5.62 | 0.03 | 0 | 0 | 0 | 0.75 | 1.73 | 2.65 | 4.44 | 0 | 0.37 | 0 | 0 | 0 | 0 |
| 3.65 | 0 | 0.42 | 0.03 | 0.64 | 9.09 | 4.13 | 0 | 1.61 | 2.04 | 0 | 0.01 | 0 | 0 | 3.88 | 0.16 | 0 | 0 | 0 | 0.92 | 0.97 | 2.23 | 4.42 | 0 | 1.12 | 0 | 0 | 0.04 | 0 |
| 3.75 | 0 | 0.65 | 0 | 0.76 | 3.90 | 0.70 | 0 | 1.18 | 1.62 | 0.02 | 0.01 | 0.01 | 0 | 2.06 | 0.38 | 0.01 | 0 | 0 | 1.94 | 1.05 | 0.78 | 4.65 | 0 | 3.38 | 0 | 0 | 0.08 | 0 |
| 3.85 | 0 | 0.75 | 0 | 1.30 | 1.02 | 0.12 | 0 | 0.99 | 1.24 | 0.10 | 0.05 | 0.06 | 0 | 0.97 | 0.91 | 0.12 | 0 | 0 | 2.53 | 1.87 | 0.28 | 4.18 | 0 | 8.77 | 0 | 0 | 1.47 | 0 |
| 3.95 | 0 | 0.84 | 0 | 2.91 | 0.11 | 0 | 0 | 0.93 | 1.00 | 0.23 | 0.16 | 0.25 | 0.02 | 0.36 | 0.90 | 0.36 | 0 | 0.15 | 3.06 | 2.28 | 0.33 | 2.98 | 0 | 8.42 | 0 | 0 | 5.78 | 0 |
| 4.05 | 0 | 1.17 | 0 | 3.24 | 0 | 0 | 0 | 0.81 | 0.64 | 0.48 | 0.51 | 0.79 | 0.07 | 0.11 | 0.93 | 1.11 | 0 | 0.45 | 2.54 | 1.34 | 1.29 | 2.83 | 0 | 5.46 | 0 | 0 | 9.75 | 0 |
| 4.15 | 0 | 1.09 | 0.01 | 2.91 | 0 | 0 | 0 | 0.60 | 0.39 | 0.89 | 1.09 | 1.03 | 0.37 | 0.02 | 0.81 | 2.09 | 0 | 1.31 | 1.63 | 0.46 | 1.96 | 2.13 | 0 | 1.71 | 0 | 0 | 7.48 | 0 |
| 4.25 | 0 | 1.09 | 0 | 1.67 | 0 | 0 | 0 | 0.42 | 0.24 | 1.40 | 1.52 | 1.30 | 0.81 | 0.01 | 0.77 | 2.54 | 0.01 | 2.57 | 0.99 | 0.14 | 1.64 | 1.06 | 0 | 0.23 | 0 | 0 | 2.37 | 0 |
| 4.35 | 0 | 1.30 | 0.06 | 0.82 | 0 | 0 | 0 | 0.37 | 0.24 | 1.73 | 1.83 | 1.40 | 1.13 | 0 | 0.99 | 2.43 | 0.01 | 3.09 | 0.42 | 0.01 | 0.85 | 0.24 | 0 | 0 | 0 | 0 | 0.25 | 0 |
| 4.45 | 0 | 1.56 | 0.12 | 0.49 | 0 | 0 | 0 | 0.57 | 0.35 | 1.58 | 1.74 | 1.26 | 1.06 | 0 | 1.00 | 2.06 | 0.17 | 2.48 | 0.14 | 0 | 0.27 | 0.04 | 0 | 0 | 0.09 | 0 | 0.09 | 0 |
| 4.55 | 0 | 1.70 | 0.44 | 0.83 | 0 | 0 | 0 | 0.86 | 0.66 | 1.26 | 1.41 | 0.93 | 0.96 | 0 | 0.89 | 1.02 | 0.51 | 1.29 | 0.08 | 0 | 0.29 | 0.01 | 0 | 0 | 0.94 | 0 | 0 | 0 |
| 4.65 | 0 | 1.60 | 0.73 | 1.13 | 0 | 0 | 0 | 0.96 | 1.01 | 0.94 | 1.08 | 0.80 | 0.89 | 0 | 0.84 | 0.33 | 1.21 | 0.65 | 0.36 | 0 | 0.69 | 0 | 0 | 0 | 3.30 | 0 | 0 | 0 |
| 4.75 | 0 | 1.32 | 1.20 | 1.15 | 0 | 0 | 0 | 1.06 | 1.37 | 0.72 | 1.04 | 0.72 | 0.76 | 0 | 0.81 | 0.08 | 2.10 | 0.60 | 0.69 | 0 | 1.31 | 0 | 0 | 0 | 5.05 | 0 | 0 | 0 |
| 4.85 | 0 | 1.14 | 1.54 | 0.74 | 0 | 0 | 0 | 1.17 | 1.55 | 0.55 | 0.82 | 0.67 | 0.56 | 0 | 1.06 | 0.06 | 2.48 | 1.12 | 0.64 | 0 | 1.23 | 0 | 0 | 0 | 5.39 | 0 | 0 | 0 |
| 4.95 | 0 | 1.36 | 1.83 | 0.51 | 0 | 0 | 0 | 1.12 | 1.38 | 0.53 | 0.58 | 0.59 | 0.50 | 0 | 1.46 | 0.02 | 2.97 | 1.84 | 0.40 | 0 | 0.96 | 0 | 0 | 0 | 3.23 | 0 | 0 | 0 |
| 5.05 | 0 | 1.43 | 1.64 | 0.20 | 0 | 0 | 0 | 0.77 | 1.13 | 0.54 | 0.55 | 0.64 | 0.58 | 0 | 1.86 | 0.15 | 2.60 | 2.12 | 0.17 | 0 | 0.28 | 0 | 0 | 0 | 1.29 | 0 | 0 | 0 |
| 5.15 | 0 | 1.38 | 0.99 | 0.09 | 0 | 0 | 0 | 0.49 | 0.86 | 0.77 | 0.66 | 0.97 | 0.96 | 0.01 | 2.13 | 0.45 | 2.22 | 1.81 | 0.06 | 0 | 0.08 | 0 | 0 | 0 | 0.20 | 0 | 0 | 0 |
| 5.25 | 0 | 1.04 | 0.64 | 0.02 | 0 | 0 | 0.02 | 0.38 | 0.68 | 1.25 | 1.24 | 1.32 | 1.46 | 0.03 | 1.90 | 0.95 | 1.73 | 1.02 | 0.01 | 0 | 0.03 | 0 | 0 | 0 | 0.04 | 0 | 0 | 0 |
| 5.35 | 0 | 0.74 | 0.45 | 0.04 | 0 | 0.02 | 0.08 | 0.41 | 0.52 | 1.76 | 1.76 | 1.39 | 2.18 | 0.07 | 1.27 | 2.32 | 1.14 | 0.89 | 0.02 | 0.01 | 0.04 | 0 | 0 | 0 | 0 | 0 | 0 | 0 |
| 5.45 | 0 | 0.50 | 1.08 | 0.10 | 0 | 0.13 | 0.46 | 0.50 | 0.46 | 2.13 | 2.13 | 1.59 | 2.59 | 0.19 | 0.71 | 3.17 | 0.85 | 1.57 | 0.05 | 0.03 | 0.24 | 0 | 0 | 0 | 0 | 0 | 0 | 0 |
| 5.55 | 0 | 0.43 | 1.39 | 0.21 | 0 | 0.90 | 1.36 | 0.61 | 0.48 | 2.18 | 1.97 | 2.00 | 2.47 | 0.40 | 0.52 | 3.35 | 0.92 | 2.52 | 0.13 | 0.13 | 0.49 | 0 | 0 | 0 | 0 | 0 | 0 | 0 |
| 5.65 | 0 | 0.49 | 1.84 | 0.41 | 0 | 3.10 | 3.83 | 0.80 | 0.61 | 1.91 | 1.45 | 1.97 | 2.04 | 0.86 | 0.68 | 2.32 | 1.46 | 3.26 | 0.36 | 0.43 | 0.88 | 0 | 0 | 0 | 0 | 0 | 0 | 0 |
| 5.75 | 0 | 0.77 | 1.26 | 1.05 | 0 | 3.66 | 6.75 | 0.99 | 0.93 | 1.63 | 0.88 | 1.56 | 1.56 | 1.45 | 0.90 | 1.31 | 1.99 | 2.95 | 0.64 | 1.26 | 1.06 | 0 | 0 | 0.02 | 0.09 | 0 | 0 | 0 |
| 5.85 | 0 | 1.25 | 0.76 | 1.88 | 0 | 3.41 | 6.79 | 1.17 | 1.29 | 1.21 | 0.65 | 1.22 | 1.01 | 1.68 | 1.04 | 0.60 | 2.33 | 1.88 | 1.14 | 2.07 | 1.12 | 0.01 | 0 | 0.02 | 0.32 | 0 | 0 | 0 |
| 5.95 | 0 | 1.66 | 0.28 | 2.57 | 0 | 1.66 | 4.43 | 1.17 | 1.59 | 0.94 | 0.60 | 0.87 | 0.69 | 1.52 | 1.01 | 0.32 | 2.76 | 1.06 | 1.62 | 2.69 | 1.32 | 0.08 | 0 | 0.08 | 1.17 | 0 | 0.02 | 0 |

At 900 K:

| r (Å) | P–P | P–S | P–Cl | P–Ti | P–V | P–Nb | P–Ta | S–S | S–Cl | S–Ti | S–V | S–Nb | S–Ta | Cl–Cl | Cl–Ti | Cl–V | Cl–Nb | Cl–Ta | Ti–Ti | Ti–V | Ti–Nb | Ti–Ta | V–V | V–Nb | V–Ta | Nb–Nb | Nb–Ta | Ta–Ta |
| --- | --- | --- | --- | --- | --- | --- | --- | --- | --- | --- | --- | --- | --- | --- | --- | --- | --- | --- | --- | --- | --- | --- | --- | --- | --- | --- | --- | --- |
| 1.85 | 0 | 0 | 0 | 0 | 0 | 0 | 0 | 0.03 | 0 | 0 | 0 | 0 | 0 | 0 | 0 | 0 | 0 | 0 | 0 | 0 | 0 | 0 | 0 | 0 | 0 | 0 | 0 | 0 |
| 1.95 | 0 | 0.74 | 0 | 0 | 0 | 0 | 0 | 0.75 | 0 | 0 | 0 | 0 | 0 | 0 | 0 | 0 | 0 | 0 | 0 | 0 | 0 | 0 | 0 | 0 | 0 | 0 | 0 | 0 |
| 2.05 | 0 | 4.49 | 0 | 0 | 0 | 0 | 0 | 1.88 | 0 | 0 | 0 | 0 | 0 | 0 | 0.01 | 0 | 0 | 0 | 0 | 0 | 0 | 0 | 0 | 0 | 0 | 0 | 0 | 0 |
| 2.15 | 0 | 7.26 | 0 | 0 | 0 | 0 | 0 | 0.68 | 0 | 0.24 | 0.02 | 0 | 0 | 0 | 0.32 | 0.16 | 0 | 0 | 0 | 0 | 0 | 0 | 0 | 0 | 0 | 0 | 0 | 0 |
| 2.25 | 0 | 4.57 | 0 | 0 | 0 | 0 | 0 | 0.06 | 0 | 1.75 | 0.57 | 0.14 | 0.21 | 0 | 2.68 | 1.66 | 0 | 0 | 0 | 0 | 0 | 0 | 0 | 0 | 0 | 0 | 0 | 0 |
| 2.35 | 0 | 1.04 | 0 | 0 | 0 | 0 | 0 | 0 | 0 | 4.71 | 2.49 | 2.19 | 3.09 | 0 | 6.13 | 6.60 | 0 | 0 | 0 | 0 | 0 | 0 | 0 | 0 | 0 | 0 | 0 | 0 |
| 2.45 | 0 | 0.26 | 0 | 0 | 0 | 0 | 0 | 0 | 0 | 6.54 | 5.02 | 8.52 | 10.02 | 0 | 7.70 | 10.87 | 0 | 0 | 0 | 0 | 0 | 0 | 0 | 0 | 0 | 0 | 0 | 0 |
| 2.55 | 0 | 0.03 | 0.07 | 0 | 0 | 0 | 0 | 0 | 0 | 5.58 | 4.94 | 11.25 | 11.65 | 0 | 6.41 | 8.62 | 0 | 0 | 0 | 0 | 0 | 0 | 0 | 0 | 0 | 0 | 0 | 0 |
| 2.65 | 0 | 0 | 0.54 | 0 | 0 | 0 | 0 | 0 | 0 | 3.03 | 3.10 | 8.02 | 6.93 | 0 | 4.12 | 5.27 | 0 | 0 | 0.02 | 0 | 0 | 0 | 0 | 0 | 0 | 0 | 0 | 0 |
| 2.75 | 0 | 0 | 1.78 | 0 | 0 | 0 | 0 | 0.04 | 0.01 | 1.35 | 1.11 | 3.29 | 2.45 | 0 | 2.33 | 1.92 | 0 | 0 | 0.10 | 0 | 0 | 0 | 0 | 0 | 0 | 0.15 | 0 | 0 |
| 2.85 | 0 | 0 | 4.19 | 0 | 0 | 0 | 0 | 0.19 | 0.06 | 0.52 | 0.48 | 0.97 | 0.68 | 0.11 | 1.13 | 0.87 | 0 | 0 | 0.59 | 0.02 | 0 | 0 | 0 | 0 | 0 | 1.42 | 0 | 0 |
| 2.95 | 0 | 0 | 6.56 | 0 | 0.07 | 0 | 0 | 0.61 | 0.22 | 0.21 | 0.11 | 0.24 | 0.22 | 0.30 | 0.48 | 0.32 | 0 | 0 | 1.43 | 0.33 | 0 | 0.05 | 0 | 0 | 0 | 5.34 | 0 | 0 |
| 3.05 | 0 | 0 | 7.79 | 0.08 | 0.75 | 0 | 0 | 1.29 | 0.57 | 0.07 | 0.04 | 0.04 | 0.04 | 1.17 | 0.26 | 0.06 | 0 | 0 | 1.93 | 1.14 | 0 | 0.41 | 0 | 0 | 0 | 12.31 | 0 | 0 |
| 3.15 | 0 | 0 | 6.61 | 0.26 | 2.22 | 0.53 | 0 | 2.03 | 1.15 | 0.03 | 0.01 | 0.02 | 0.01 | 2.49 | 0.09 | 0.03 | 0 | 0 | 1.48 | 2.38 | 0.06 | 1.42 | 0 | 0 | 0 | 12.85 | 0 | 0 |
| 3.25 | 0 | 0.03 | 4.66 | 1.15 | 7.35 | 2.09 | 0 | 2.69 | 1.89 | 0.01 | 0 | 0.01 | 0 | 4.13 | 0.03 | 0 | 0 | 0 | 0.73 | 3.75 | 0.29 | 2.83 | 0 | 0 | 0 | 9.89 | 0 | 0 |
| 3.35 | 0 | 0.03 | 2.48 | 2.36 | 11.79 | 5.87 | 0 | 3.00 | 2.45 | 0.01 | 0 | 0 | 0 | 5.35 | 0.01 | 0 | 0 | 0 | 0.77 | 4.46 | 1.00 | 4.71 | 0 | 0 | 0 | 3.57 | 0 | 0 |
| 3.45 | 0 | 0.15 | 1.07 | 2.73 | 17.97 | 11.56 | 0 | 2.89 | 2.50 | 0 | 0 | 0 | 0 | 5.60 | 0.02 | 0 | 0 | 0 | 0.96 | 4.06 | 1.72 | 4.67 | 0 | 0.05 | 0 | 0.99 | 0 | 0 |
| 3.55 | 0 | 0.26 | 0.40 | 2.04 | 16.47 | 10.55 | 0 | 2.43 | 2.43 | 0 | 0 | 0 | 0 | 5.04 | 0.09 | 0 | 0 | 0 | 0.94 | 2.43 | 2.55 | 4.78 | 0 | 0.51 | 0 | 0 | 0 | 0 |
| 3.65 | 0 | 0.44 | 0.13 | 1.13 | 10.18 | 4.83 | 0 | 1.85 | 2.07 | 0.01 | 0.01 | 0 | 0 | 4.03 | 0.20 | 0 | 0 | 0 | 1.11 | 1.65 | 2.01 | 5.05 | 0 | 1.36 | 0 | 0.09 | 0 | 0 |
| 3.75 | 0 | 0.60 | 0.04 | 0.74 | 5.88 | 1.75 | 0 | 1.39 | 1.65 | 0.04 | 0.03 | 0.03 | 0 | 2.50 | 0.38 | 0.03 | 0 | 0.01 | 1.78 | 1.37 | 1.03 | 4.43 | 0 | 4.61 | 0 | 0 | 0.29 | 0 |
| 3.85 | 0 | 0.76 | 0 | 1.40 | 1.82 | 0.28 | 0 | 1.09 | 1.29 | 0.12 | 0.09 | 0.09 | 0.01 | 1.32 | 0.74 | 0.16 | 0 | 0.03 | 2.52 | 1.69 | 0.39 | 4.13 | 0 | 8.17 | 0 | 0 | 1.54 | 0 |
| 3.95 | 0 | 0.86 | 0 | 2.36 | 0.64 | 0.11 | 0 | 0.92 | 1.02 | 0.26 | 0.26 | 0.35 | 0.03 | 0.74 | 0.89 | 0.54 | 0 | 0.24 | 2.61 | 1.84 | 0.68 | 3.41 | 0 | 7.88 | 0 | 0 | 5.80 | 0 |
| 4.05 | 0 | 0.99 | 0.01 | 2.61 | 0 | 0 | 0 | 0.79 | 0.76 | 0.55 | 0.62 | 0.61 | 0.15 | 0.29 | 0.93 | 1.00 | 0 | 0.68 | 2.35 | 1.44 | 0.95 | 2.86 | 0 | 4.46 | 0 | 0 | 7.72 | 0 |
| 4.15 | 0 | 1.10 | 0 | 2.81 | 0 | 0 | 0 | 0.61 | 0.50 | 0.90 | 1.09 | 0.96 | 0.41 | 0.13 | 0.91 | 1.83 | 0 | 1.37 | 1.83 | 0.66 | 1.60 | 1.92 | 0 | 2.01 | 0 | 0 | 6.83 | 0 |
| 4.25 | 0 | 1.24 | 0.02 | 2.03 | 0 | 0 | 0 | 0.49 | 0.37 | 1.28 | 1.44 | 1.24 | 0.73 | 0.02 | 0.81 | 2.16 | 0.02 | 2.15 | 1.07 | 0.32 | 1.58 | 1.16 | 0 | 0.68 | 0.10 | 0 | 3.86 | 0 |
| 4.35 | 0 | 1.27 | 0.12 | 1.31 | 0 | 0 | 0 | 0.47 | 0.34 | 1.45 | 1.57 | 1.35 | 0.97 | 0.02 | 0.94 | 2.52 | 0.10 | 2.67 | 0.53 | 0.06 | 1.03 | 0.43 | 0 | 0.12 | 0 | 0 | 1.12 | 0 |
| 4.45 | 0 | 1.31 | 0.23 | 0.78 | 0 | 0 | 0 | 0.61 | 0.42 | 1.46 | 1.52 | 1.32 | 1.00 | 0.01 | 0.86 | 1.91 | 0.24 | 2.19 | 0.29 | 0.01 | 0.51 | 0.13 | 0 | 0.09 | 0.29 | 0 | 0.30 | 0 |
| 4.55 | 0 | 1.48 | 0.43 | 0.89 | 0 | 0 | 0 | 0.80 | 0.65 | 1.25 | 1.29 | 0.96 | 1.07 | 0 | 0.91 | 1.17 | 0.53 | 1.70 | 0.25 | 0.01 | 0.41 | 0.03 | 0 | 0 | 1.44 | 0 | 0 | 0 |
| 4.65 | 0 | 1.40 | 0.78 | 0.92 | 0 | 0 | 0 | 0.91 | 0.88 | 0.96 | 1.16 | 0.76 | 0.82 | 0 | 0.90 | 0.64 | 1.05 | 1.01 | 0.40 | 0 | 0.61 | 0 | 0 | 0 | 2.86 | 0 | 0 | 0 |
| 4.75 | 0 | 1.42 | 0.98 | 0.83 | 0 | 0 | 0 | 1.02 | 1.18 | 0.79 | 0.83 | 0.68 | 0.66 | 0 | 0.82 | 0.26 | 1.78 | 0.85 | 0.50 | 0 | 1.07 | 0 | 0 | 0 | 4.40 | 0 | 0 | 0 |
| 4.85 | 0 | 1.42 | 1.26 | 0.73 | 0 | 0 | 0 | 1.10 | 1.36 | 0.66 | 0.81 | 0.64 | 0.61 | 0 | 1.08 | 0.07 | 2.27 | 1.08 | 0.52 | 0 | 1.15 | 0 | 0 | 0 | 4.70 | 0 | 0 | 0 |
| 4.95 | 0 | 1.45 | 1.53 | 0.57 | 0 | 0 | 0 | 1.05 | 1.35 | 0.60 | 0.70 | 0.63 | 0.58 | 0 | 1.35 | 0.10 | 2.70 | 1.51 | 0.35 | 0 | 0.96 | 0 | 0 | 0 | 3.32 | 0 | 0 | 0 |
| 5.05 | 0 | 1.39 | 1.40 | 0.34 | 0 | 0 | 0 | 0.85 | 1.16 | 0.63 | 0.71 | 0.70 | 0.63 | 0.01 | 1.67 | 0.20 | 2.60 | 1.78 | 0.28 | 0 | 0.53 | 0 | 0 | 0 | 1.56 | 0 | 0 | 0 |
| 5.15 | 0 | 1.32 | 1.08 | 0.23 | 0 | 0 | 0 | 0.61 | 0.96 | 0.84 | 0.85 | 0.97 | 0.87 | 0.02 | 1.89 | 0.58 | 2.06 | 1.75 | 0.14 | 0 | 0.22 | 0 | 0 | 0 | 0.82 | 0 | 0 | 0 |
| 5.25 | 0 | 1.11 | 0.85 | 0.12 | 0 | 0 | 0.02 | 0.47 | 0.76 | 1.21 | 1.17 | 1.23 | 1.42 | 0.06 | 1.74 | 1.21 | 1.79 | 1.23 | 0.05 | 0.01 | 0.10 | 0 | 0 | 0 | 0.19 | 0 | 0 | 0 |
| 5.35 | 0 | 0.83 | 0.91 | 0.11 | 0 | 0.06 | 0.31 | 0.41 | 0.60 | 1.68 | 1.66 | 1.49 | 1.99 | 0.12 | 1.38 | 1.87 | 1.28 | 1.33 | 0.03 | 0.02 | 0.06 | 0 | 0 | 0 | 0.04 | 0 | 0 | 0 |
| 5.45 | 0 | 0.55 | 1.08 | 0.13 | 0 | 0.47 | 0.80 | 0.46 | 0.54 | 1.98 | 1.96 | 1.69 | 2.39 | 0.23 | 1.03 | 2.68 | 1.15 | 1.65 | 0.08 | 0.12 | 0.21 | 0 | 0 | 0 | 0 | 0 | 0 | 0 |
| 5.55 | 0 | 0.52 | 1.37 | 0.23 | 0 | 1.17 | 2.16 | 0.59 | 0.56 | 2.08 | 1.95 | 1.85 | 2.45 | 0.47 | 0.80 | 2.67 | 1.10 | 2.42 | 0.17 | 0.23 | 0.44 | 0 | 0 | 0 | 0 | 0 | 0 | 0 |
| 5.65 | 0 | 0.60 | 1.30 | 0.56 | 0 | 2.42 | 3.33 | 0.78 | 0.69 | 1.88 | 1.51 | 1.83 | 2.11 | 0.83 | 0.73 | 2.44 | 1.40 | 2.80 | 0.35 | 0.56 | 0.68 | 0 | 0 | 0 | 0.11 | 0 | 0 | 0 |
| 5.75 | 0 | 0.77 | 1.30 | 0.87 | 0 | 2.88 | 4.68 | 0.93 | 0.93 | 1.60 | 1.03 | 1.57 | 1.61 | 1.19 | 0.87 | 1.69 | 2.13 | 2.74 | 0.70 | 1.10 | 0.98 | 0 | 0 | 0 | 0.21 | 0 | 0 | 0 |
| 5.85 | 0 | 1.16 | 1.03 | 1.59 | 0 | 3.13 | 5.76 | 1.08 | 1.18 | 1.29 | 0.80 | 1.20 | 1.14 | 1.42 | 0.90 | 0.90 | 2.17 | 1.98 | 0.98 | 1.68 | 1.20 | 0.03 | 0 | 0.02 | 0.53 | 0 | 0 | 0 |
| 5.95 | 0 | 1.44 | 0.48 | 1.96 | 0 | 2.25 | 4.56 | 1.13 | 1.46 | 1.03 | 0.69 | 0.91 | 0.79 | 1.31 | 0.93 | 0.61 | 2.68 | 1.35 | 1.43 | 2.35 | 1.35 | 0.12 | 0 | 0.18 | 0.77 | 0 | 0.02 | 0 |

At 1225 K:

| r (Å) | P–P | P–S | P–Cl | P–Ti | P–V | P–Nb | P–Ta | S–S | S–Cl | S–Ti | S–V | S–Nb | S–Ta | Cl–Cl | Cl–Ti | Cl–V | Cl–Nb | Cl–Ta | Ti–Ti | Ti–V | Ti–Nb | Ti–Ta | V–V | V–Nb | V–Ta | Nb–Nb | Nb–Ta | Ta–Ta |
| --- | --- | --- | --- | --- | --- | --- | --- | --- | --- | --- | --- | --- | --- | --- | --- | --- | --- | --- | --- | --- | --- | --- | --- | --- | --- | --- | --- | --- |
| 1.85 | 0 | 0.10 | 0 | 0 | 0 | 0 | 0 | 0.05 | 0 | 0 | 0 | 0 | 0 | 0 | 0 | 0 | 0 | 0 | 0 | 0 | 0 | 0 | 0 | 0 | 0 | 0 | 0 | 0 |
| 1.95 | 0 | 1.20 | 0 | 0 | 0 | 0 | 0 | 0.85 | 0 | 0 | 0 | 0 | 0 | 0 | 0 | 0 | 0 | 0 | 0 | 0 | 0 | 0 | 0 | 0 | 0 | 0 | 0 | 0 |
| 2.05 | 0 | 4.24 | 0 | 0 | 0 | 0 | 0 | 1.59 | 0 | 0.03 | 0.01 | 0 | 0 | 0 | 0.03 | 0 | 0 | 0 | 0 | 0 | 0 | 0 | 0 | 0 | 0 | 0 | 0 | 0 |
| 2.15 | 0 | 6.42 | 0 | 0 | 0 | 0 | 0 | 0.80 | 0 | 0.50 | 0.14 | 0 | 0.02 | 0 | 0.80 | 0.32 | 0 | 0 | 0 | 0 | 0 | 0 | 0 | 0 | 0 | 0 | 0 | 0 |
| 2.25 | 0 | 4.17 | 0 | 0 | 0 | 0 | 0 | 0.13 | 0 | 1.94 | 1.00 | 0.31 | 0.53 | 0 | 3.20 | 3.32 | 0 | 0 | 0 | 0 | 0 | 0 | 0 | 0 | 0 | 0 | 0 | 0 |
| 2.35 | 0 | 1.67 | 0 | 0 | 0 | 0 | 0 | 0.02 | 0 | 4.67 | 2.73 | 2.91 | 3.72 | 0 | 5.96 | 6.59 | 0 | 0 | 0 | 0 | 0 | 0 | 0 | 0 | 0 | 0 | 0 | 0 |
| 2.45 | 0 | 0.44 | 0.12 | 0 | 0 | 0 | 0 | 0 | 0 | 5.92 | 4.20 | 8.43 | 9.25 | 0 | 6.89 | 9.04 | 0 | 0 | 0 | 0 | 0 | 0 | 0 | 0 | 0 | 0 | 0 | 0 |
| 2.55 | 0 | 0.18 | 0.47 | 0 | 0 | 0 | 0 | 0 | 0 | 4.89 | 3.90 | 9.71 | 10.13 | 0 | 5.55 | 8.04 | 0 | 0 | 0 | 0 | 0 | 0 | 0 | 0 | 0 | 0 | 0 | 0 |
| 2.65 | 0 | 0.06 | 0.88 | 0 | 0 | 0 | 0 | 0.03 | 0.01 | 3.19 | 3.10 | 7.43 | 6.77 | 0.01 | 4.00 | 4.95 | 0 | 0 | 0.02 | 0.02 | 0 | 0 | 0 | 0 | 0 | 0 | 0 | 0 |
| 2.75 | 0 | 0.02 | 2.25 | 0 | 0.08 | 0 | 0 | 0.09 | 0.03 | 1.61 | 1.61 | 3.98 | 3.33 | 0.09 | 2.29 | 2.56 | 0 | 0 | 0.22 | 0.04 | 0 | 0 | 0 | 0 | 0 | 0 | 0 | 0 |
| 2.85 | 0 | 0 | 4.20 | 0.02 | 0.15 | 0 | 0 | 0.30 | 0.13 | 0.79 | 0.71 | 1.49 | 1.31 | 0.17 | 1.36 | 1.01 | 0 | 0 | 0.63 | 0.17 | 0 | 0.02 | 0 | 0 | 0 | 1.17 | 0 | 0 |
| 2.95 | 0 | 0 | 5.31 | 0.10 | 0.61 | 0.07 | 0 | 0.74 | 0.31 | 0.37 | 0.34 | 0.50 | 0.42 | 0.59 | 0.80 | 0.65 | 0 | 0 | 1.40 | 0.49 | 0.02 | 0.05 | 0 | 0 | 0 | 5.45 | 0 | 0 |
| 3.05 | 0 | 0.01 | 6.48 | 0.25 | 1.22 | 0.57 | 0 | 1.32 | 0.67 | 0.17 | 0.13 | 0.23 | 0.10 | 1.68 | 0.39 | 0.21 | 0 | 0 | 1.33 | 0.91 | 0.06 | 0.57 | 0 | 0 | 0 | 11.11 | 0 | 0 |
| 3.15 | 0 | 0.02 | 5.68 | 0.49 | 3.77 | 0.77 | 0 | 1.92 | 1.16 | 0.08 | 0.07 | 0.07 | 0.03 | 2.80 | 0.24 | 0.11 | 0 | 0 | 1.23 | 2.20 | 0.24 | 1.42 | 0 | 0 | 0 | 9.60 | 0 | 0 |
| 3.25 | 0 | 0.05 | 4.55 | 1.51 | 5.77 | 3.48 | 0 | 2.44 | 1.69 | 0.04 | 0.02 | 0.02 | 0.02 | 4.19 | 0.16 | 0.08 | 0 | 0 | 0.98 | 3.13 | 0.51 | 3.31 | 0 | 0 | 0 | 10.03 | 0 | 0 |
| 3.35 | 0 | 0.10 | 3.05 | 1.63 | 10.86 | 6.35 | 0 | 2.74 | 2.06 | 0.02 | 0.02 | 0 | 0 | 4.76 | 0.12 | 0.01 | 0 | 0 | 0.95 | 3.18 | 0.96 | 3.87 | 0 | 0.05 | 0 | 6.58 | 0 | 0 |
| 3.45 | 0 | 0.19 | 1.75 | 2.25 | 14.59 | 8.43 | 0 | 2.65 | 2.37 | 0.01 | 0.01 | 0 | 0.01 | 4.87 | 0.09 | 0.02 | 0 | 0 | 1.10 | 3.45 | 1.52 | 4.53 | 0 | 0.40 | 0 | 1.61 | 0 | 0 |
| 3.55 | 0 | 0.27 | 0.77 | 1.94 | 13.66 | 8.26 | 0 | 2.35 | 2.28 | 0.02 | 0.01 | 0 | 0 | 4.26 | 0.17 | 0.02 | 0 | 0 | 1.08 | 3.12 | 2.08 | 4.56 | 0 | 1.74 | 0 | 0.56 | 0 | 0 |
| 3.65 | 0 | 0.49 | 0.56 | 1.45 | 10.90 | 5.59 | 0 | 1.95 | 2.09 | 0.03 | 0.02 | 0.01 | 0 | 3.85 | 0.28 | 0.04 | 0 | 0 | 1.48 | 2.30 | 1.68 | 5.03 | 0 | 3.00 | 0 | 0.27 | 0.27 | 0 |
| 3.75 | 0 | 0.54 | 0.18 | 1.15 | 7.29 | 3.10 | 0 | 1.54 | 1.70 | 0.07 | 0.07 | 0.05 | 0.01 | 2.73 | 0.48 | 0.06 | 0 | 0.01 | 1.77 | 2.14 | 1.28 | 4.56 | 0 | 4.05 | 0 | 0 | 0.67 | 0 |
| 3.85 | 0 | 0.63 | 0.08 | 1.32 | 3.15 | 0.97 | 0 | 1.23 | 1.38 | 0.16 | 0.20 | 0.15 | 0.03 | 1.69 | 0.62 | 0.27 | 0 | 0.05 | 2.29 | 1.84 | 0.80 | 4.13 | 0 | 5.97 | 0 | 0.08 | 2.08 | 0 |
| 3.95 | 0 | 0.77 | 0.08 | 1.58 | 1.95 | 0.27 | 0 | 0.97 | 1.05 | 0.36 | 0.40 | 0.31 | 0.05 | 1.13 | 0.76 | 0.58 | 0 | 0.25 | 2.43 | 1.62 | 0.85 | 3.51 | 0 | 6.23 | 0 | 0 | 4.38 | 0 |
| 4.05 | 0 | 1.00 | 0.08 | 2.27 | 0.80 | 0.07 | 0 | 0.82 | 0.79 | 0.57 | 0.65 | 0.60 | 0.20 | 0.45 | 0.89 | 1.00 | 0.01 | 0.64 | 2.05 | 1.41 | 1.13 | 2.65 | 0 | 4.61 | 0 | 0 | 6.68 | 0 |
| 4.15 | 0 | 1.08 | 0.09 | 2.62 | 0.28 | 0.07 | 0 | 0.64 | 0.64 | 0.83 | 0.94 | 0.92 | 0.49 | 0.30 | 0.89 | 1.53 | 0.03 | 1.15 | 1.77 | 0.86 | 1.23 | 1.97 | 0 | 2.91 | 0 | 0 | 7.32 | 0 |
| 4.25 | 0 | 1.10 | 0.18 | 2.12 | 0.20 | 0 | 0 | 0.58 | 0.51 | 1.15 | 1.19 | 1.18 | 0.62 | 0.10 | 0.90 | 1.90 | 0.09 | 1.75 | 1.15 | 0.40 | 1.27 | 1.29 | 0 | 1.02 | 0 | 0 | 3.93 | 0 |
| 4.35 | 0 | 1.26 | 0.30 | 1.38 | 0.09 | 0.03 | 0 | 0.57 | 0.43 | 1.29 | 1.29 | 1.23 | 0.80 | 0.05 | 0.89 | 1.78 | 0.16 | 1.99 | 0.68 | 0.19 | 1.08 | 0.69 | 0 | 0.50 | 0.22 | 0 | 1.57 | 0 |
| 4.45 | 0 | 1.32 | 0.40 | 1.32 | 0 | 0.03 | 0 | 0.65 | 0.52 | 1.30 | 1.44 | 1.24 | 1.02 | 0.01 | 0.87 | 1.62 | 0.41 | 2.17 | 0.51 | 0.08 | 0.66 | 0.31 | 0 | 0.15 | 0.45 | 0 | 0.63 | 0 |
| 4.55 | 0 | 1.32 | 0.42 | 0.92 | 0 | 0 | 0 | 0.79 | 0.60 | 1.18 | 1.26 | 0.96 | 0.99 | 0 | 0.87 | 1.37 | 0.59 | 1.76 | 0.33 | 0.04 | 0.58 | 0.21 | 0 | 0 | 1.17 | 0 | 0.17 | 0 |
| 4.65 | 0 | 1.37 | 0.87 | 1.07 | 0 | 0 | 0 | 0.87 | 0.85 | 1.01 | 1.18 | 0.84 | 0.80 | 0 | 0.88 | 0.94 | 1.22 | 1.32 | 0.40 | 0.01 | 0.67 | 0.06 | 0 | 0 | 2.36 | 0 | 0.06 | 0 |
| 4.75 | 0 | 1.44 | 0.82 | 0.73 | 0 | 0 | 0 | 0.97 | 1.07 | 0.84 | 1.02 | 0.68 | 0.78 | 0 | 1.01 | 0.69 | 1.78 | 1.13 | 0.44 | 0 | 0.82 | 0.01 | 0 | 0 | 3.92 | 0 | 0.03 | 0 |
| 4.85 | 0 | 1.43 | 1.10 | 0.71 | 0.03 | 0 | 0 | 1.01 | 1.17 | 0.71 | 0.83 | 0.66 | 0.60 | 0.01 | 1.04 | 0.39 | 1.80 | 1.24 | 0.42 | 0 | 0.96 | 0.01 | 0 | 0 | 4.38 | 0 | 0 | 0 |
| 4.95 | 0 | 1.40 | 1.18 | 0.67 | 0 | 0 | 0 | 0.97 | 1.20 | 0.69 | 0.77 | 0.67 | 0.60 | 0.01 | 1.26 | 0.28 | 2.20 | 1.26 | 0.39 | 0 | 0.73 | 0 | 0 | 0 | 3.38 | 0 | 0 | 0 |
| 5.05 | 0 | 1.39 | 1.16 | 0.40 | 0 | 0.02 | 0 | 0.85 | 1.15 | 0.74 | 0.85 | 0.72 | 0.66 | 0.03 | 1.44 | 0.31 | 2.37 | 1.76 | 0.29 | 0 | 0.71 | 0 | 0 | 0 | 1.84 | 0 | 0 | 0 |
| 5.15 | 0 | 1.33 | 1.14 | 0.28 | 0 | 0 | 0.05 | 0.67 | 0.98 | 0.89 | 0.90 | 1.07 | 0.92 | 0.06 | 1.59 | 0.76 | 1.94 | 1.56 | 0.17 | 0 | 0.39 | 0 | 0 | 0 | 1.08 | 0 | 0 | 0 |
| 5.25 | 0 | 1.15 | 1.02 | 0.24 | 0 | 0.06 | 0.11 | 0.55 | 0.85 | 1.22 | 1.28 | 1.16 | 1.36 | 0.09 | 1.57 | 1.15 | 1.86 | 1.33 | 0.14 | 0.03 | 0.28 | 0 | 0 | 0 | 0.62 | 0 | 0 | 0 |
| 5.35 | 0 | 0.94 | 0.90 | 0.18 | 0 | 0.21 | 0.42 | 0.49 | 0.72 | 1.57 | 1.51 | 1.50 | 1.78 | 0.20 | 1.49 | 1.84 | 1.53 | 1.83 | 0.09 | 0.07 | 0.22 | 0 | 0 | 0 | 0.19 | 0 | 0 | 0 |
| 5.45 | 0 | 0.74 | 1.05 | 0.26 | 0 | 0.60 | 0.72 | 0.53 | 0.65 | 1.78 | 1.73 | 1.64 | 2.18 | 0.35 | 1.12 | 2.04 | 1.42 | 1.96 | 0.11 | 0.13 | 0.27 | 0 | 0 | 0 | 0.12 | 0 | 0 | 0 |
| 5.55 | 0 | 0.63 | 1.21 | 0.38 | 0 | 1.18 | 1.62 | 0.60 | 0.66 | 1.87 | 1.70 | 1.78 | 2.21 | 0.53 | 0.98 | 2.18 | 1.26 | 2.24 | 0.21 | 0.39 | 0.33 | 0 | 0 | 0 | 0.08 | 0 | 0 | 0 |
| 5.65 | 0 | 0.71 | 1.25 | 0.57 | 0 | 1.53 | 2.93 | 0.75 | 0.76 | 1.83 | 1.39 | 1.65 | 2.15 | 0.88 | 0.90 | 2.17 | 1.52 | 2.47 | 0.38 | 0.73 | 0.64 | 0.01 | 0 | 0 | 0.26 | 0 | 0 | 0 |
| 5.75 | 0 | 0.84 | 1.21 | 0.96 | 0 | 2.39 | 3.99 | 0.90 | 0.93 | 1.60 | 1.23 | 1.49 | 1.69 | 0.99 | 0.93 | 1.86 | 1.77 | 2.38 | 0.59 | 1.01 | 0.76 | 0.03 | 0 | 0 | 0.22 | 0 | 0.02 | 0 |
| 5.85 | 0 | 1.04 | 0.97 | 1.24 | 0 | 2.66 | 4.83 | 1.01 | 1.16 | 1.38 | 0.97 | 1.29 | 1.24 | 1.13 | 0.86 | 1.29 | 2.13 | 1.97 | 0.92 | 1.39 | 1.10 | 0.07 | 0 | 0.09 | 0.49 | 0 | 0.02 | 0 |
| 5.95 | 0 | 1.26 | 0.69 | 1.60 | 0 | 2.49 | 3.95 | 1.09 | 1.35 | 1.20 | 0.86 | 1.02 | 0.93 | 1.10 | 0.86 | 1.11 | 2.23 | 1.65 | 1.21 | 1.99 | 1.33 | 0.25 | 0 | 0.34 | 0.79 | 0 | 0.07 | 0 |

At 1525 K:

| r (Å) | P–P | P–S | P–Cl | P–Ti | P–V | P–Nb | P–Ta | S–S | S–Cl | S–Ti | S–V | S–Nb | S–Ta | Cl–Cl | Cl–Ti | Cl–V | Cl–Nb | Cl–Ta | Ti–Ti | Ti–V | Ti–Nb | Ti–Ta | V–V | V–Nb | V–Ta | Nb–Nb | Nb–Ta | Ta–Ta |
| --- | --- | --- | --- | --- | --- | --- | --- | --- | --- | --- | --- | --- | --- | --- | --- | --- | --- | --- | --- | --- | --- | --- | --- | --- | --- | --- | --- | --- |
| 1.85 | 0 | 0.12 | 0 | 0 | 0 | 0 | 0 | 0.09 | 0 | 0 | 0 | 0 | 0 | 0 | 0 | 0 | 0 | 0 | 0 | 0 | 0 | 0 | 0 | 0 | 0 | 0 | 0 | 0 |
| 1.95 | 0 | 1.32 | 0 | 0 | 0 | 0 | 0 | 0.84 | 0 | 0 | 0 | 0 | 0 | 0 | 0 | 0 | 0 | 0 | 0 | 0 | 0 | 0 | 0 | 0 | 0 | 0 | 0 | 0 |
| 2.05 | 0 | 4.56 | 0 | 0 | 0 | 0 | 0 | 1.45 | 0 | 0.05 | 0.02 | 0 | 0 | 0 | 0.05 | 0.07 | 0 | 0 | 0 | 0 | 0 | 0 | 0 | 0 | 0 | 0 | 0 | 0 |
| 2.15 | 0 | 5.80 | 0 | 0 | 0 | 0 | 0 | 0.84 | 0 | 0.71 | 0.25 | 0.02 | 0.06 | 0 | 1.02 | 0.67 | 0 | 0 | 0 | 0 | 0 | 0 | 0 | 0 | 0 | 0 | 0 | 0 |
| 2.25 | 0 | 3.85 | 0 | 0 | 0 | 0 | 0 | 0.21 | 0 | 2.32 | 1.16 | 0.62 | 0.84 | 0 | 3.51 | 3.47 | 0 | 0 | 0 | 0 | 0 | 0 | 0 | 0 | 0 | 0 | 0 | 0 |
| 2.35 | 0 | 1.88 | 0.08 | 0 | 0.11 | 0 | 0 | 0.03 | 0 | 4.47 | 2.68 | 3.55 | 4.52 | 0 | 5.65 | 6.36 | 0 | 0 | 0 | 0 | 0 | 0 | 0 | 0 | 0 | 0 | 0 | 0 |
| 2.45 | 0 | 0.78 | 0.17 | 0.03 | 0 | 0 | 0 | 0.01 | 0 | 5.50 | 3.80 | 7.77 | 8.56 | 0 | 6.46 | 8.08 | 0 | 0 | 0 | 0 | 0 | 0 | 0 | 0 | 0 | 0 | 0 | 0 |
| 2.55 | 0 | 0.21 | 0.58 | 0.05 | 0 | 0 | 0 | 0.01 | 0.01 | 4.56 | 3.74 | 9.18 | 9.23 | 0 | 5.64 | 7.36 | 0 | 0 | 0.02 | 0.02 | 0 | 0 | 0 | 0 | 0 | 0 | 0 | 0 |
| 2.65 | 0 | 0.10 | 1.09 | 0.06 | 0.34 | 0.09 | 0 | 0.05 | 0.01 | 3.12 | 2.71 | 6.93 | 6.46 | 0.01 | 3.75 | 5.26 | 0 | 0 | 0.05 | 0 | 0 | 0 | 0 | 0 | 0 | 0 | 0 | 0 |
| 2.75 | 0 | 0.06 | 2.54 | 0.06 | 0.24 | 0 | 0 | 0.14 | 0.07 | 1.74 | 1.82 | 3.96 | 3.43 | 0.09 | 2.31 | 2.81 | 0 | 0 | 0.27 | 0.04 | 0 | 0 | 0 | 0 | 0 | 0.32 | 0 | 0 |
| 2.85 | 0 | 0.02 | 3.77 | 0.02 | 0.37 | 0 | 0 | 0.35 | 0.15 | 0.90 | 0.94 | 2.03 | 1.64 | 0.34 | 1.45 | 1.30 | 0 | 0 | 0.64 | 0.24 | 0 | 0.15 | 0 | 0 | 0 | 1.93 | 0 | 0 |
| 2.95 | 0 | 0.01 | 5.09 | 0.12 | 1.24 | 0.21 | 0 | 0.80 | 0.37 | 0.50 | 0.51 | 0.83 | 0.72 | 0.87 | 0.94 | 0.63 | 0 | 0 | 1.08 | 0.56 | 0.05 | 0.37 | 0 | 0 | 0 | 6.08 | 0 | 0 |
| 3.05 | 0 | 0.03 | 5.47 | 0.26 | 1.74 | 0.52 | 0 | 1.32 | 0.70 | 0.25 | 0.24 | 0.32 | 0.24 | 1.72 | 0.48 | 0.42 | 0 | 0 | 1.35 | 1.30 | 0.10 | 0.75 | 0 | 0 | 0 | 7.02 | 0 | 0 |
| 3.15 | 0 | 0.06 | 5.18 | 0.73 | 3.30 | 1.34 | 0 | 1.89 | 1.12 | 0.16 | 0.11 | 0.14 | 0.17 | 2.93 | 0.35 | 0.14 | 0 | 0 | 1.27 | 1.57 | 0.35 | 1.66 | 0 | 0 | 0 | 10.83 | 0 | 0 |
| 3.25 | 0 | 0.06 | 4.61 | 1.16 | 6.39 | 2.91 | 0 | 2.34 | 1.62 | 0.10 | 0.07 | 0.06 | 0.06 | 3.94 | 0.20 | 0.16 | 0 | 0 | 1.26 | 2.72 | 0.70 | 2.73 | 0 | 0 | 0 | 7.91 | 0 | 0 |
| 3.35 | 0 | 0.12 | 2.77 | 1.76 | 9.41 | 5.11 | 0 | 2.53 | 2.02 | 0.05 | 0.03 | 0.02 | 0.02 | 4.62 | 0.18 | 0.04 | 0 | 0 | 1.08 | 2.95 | 0.95 | 3.38 | 0 | 0.54 | 0 | 5.38 | 0 | 0 |
| 3.45 | 0 | 0.21 | 2.01 | 2.10 | 11.46 | 8.47 | 0 | 2.52 | 2.17 | 0.03 | 0.01 | 0.02 | 0.01 | 4.71 | 0.12 | 0.14 | 0 | 0 | 1.08 | 3.25 | 1.38 | 4.40 | 0 | 0.81 | 0 | 2.34 | 0 | 0 |
| 3.55 | 0 | 0.32 | 1.39 | 1.93 | 11.71 | 9.03 | 0 | 2.28 | 2.17 | 0.03 | 0.02 | 0.02 | 0.01 | 4.49 | 0.23 | 0.11 | 0 | 0 | 1.10 | 3.10 | 1.50 | 4.80 | 0 | 1.39 | 0 | 2.60 | 0.14 | 0 |
| 3.65 | 0 | 0.41 | 0.66 | 1.47 | 11.35 | 5.36 | 0 | 1.92 | 1.94 | 0.06 | 0.05 | 0.04 | 0.01 | 3.42 | 0.29 | 0.12 | 0 | 0 | 1.34 | 2.61 | 1.62 | 4.75 | 0 | 2.40 | 0 | 0.82 | 0.45 | 0 |
| 3.75 | 0 | 0.52 | 0.54 | 1.24 | 6.98 | 3.58 | 0 | 1.59 | 1.67 | 0.10 | 0.16 | 0.07 | 0.01 | 2.41 | 0.43 | 0.20 | 0 | 0.12 | 1.84 | 2.35 | 1.25 | 4.84 | 0 | 4.22 | 0 | 0.43 | 0.94 | 0 |
| 3.85 | 0 | 0.65 | 0.27 | 1.31 | 5.56 | 1.30 | 0 | 1.28 | 1.38 | 0.23 | 0.23 | 0.16 | 0.04 | 1.85 | 0.55 | 0.44 | 0 | 0.16 | 2.05 | 1.96 | 1.11 | 4.15 | 0 | 5.68 | 0 | 0.33 | 2.36 | 0 |
| 3.95 | 0 | 0.83 | 0.15 | 1.60 | 3.03 | 0.43 | 0 | 0.98 | 1.11 | 0.37 | 0.46 | 0.34 | 0.08 | 1.14 | 0.74 | 0.69 | 0.02 | 0.31 | 2.23 | 1.82 | 1.15 | 3.21 | 0 | 5.27 | 0 | 0.08 | 4.21 | 0 |
| 4.05 | 0 | 0.92 | 0.17 | 1.91 | 1.44 | 0.04 | 0 | 0.82 | 0.90 | 0.59 | 0.63 | 0.60 | 0.20 | 0.67 | 0.85 | 0.94 | 0.01 | 0.78 | 2.03 | 1.37 | 0.99 | 2.73 | 0 | 4.61 | 0 | 0.15 | 5.35 | 0 |
| 4.15 | 0 | 1.05 | 0.18 | 1.82 | 0.49 | 0.07 | 0 | 0.68 | 0.76 | 0.80 | 0.92 | 0.82 | 0.38 | 0.45 | 0.92 | 1.42 | 0.03 | 1.23 | 1.61 | 0.80 | 1.24 | 2.22 | 0 | 3.23 | 0.03 | 0 | 5.72 | 0 |
| 4.25 | 0 | 1.17 | 0.17 | 1.84 | 0.30 | 0.03 | 0 | 0.63 | 0.57 | 1.02 | 1.10 | 1.05 | 0.66 | 0.25 | 0.86 | 1.47 | 0.08 | 1.44 | 1.11 | 0.50 | 1.05 | 1.16 | 0 | 1.75 | 0.10 | 0 | 3.81 | 0 |
| 4.35 | 0 | 1.15 | 0.35 | 1.98 | 0.10 | 0.03 | 0 | 0.64 | 0.55 | 1.14 | 1.34 | 1.17 | 0.79 | 0.12 | 0.93 | 1.69 | 0.12 | 1.76 | 0.88 | 0.34 | 0.93 | 0.88 | 0 | 0.64 | 0.25 | 0 | 2.63 | 0 |
| 4.45 | 0 | 1.29 | 0.32 | 1.60 | 0.12 | 0 | 0 | 0.72 | 0.58 | 1.20 | 1.29 | 1.09 | 0.88 | 0.05 | 0.87 | 1.60 | 0.43 | 1.98 | 0.64 | 0.09 | 0.84 | 0.51 | 0 | 0.37 | 0.64 | 0 | 1.56 | 0 |
| 4.55 | 0 | 1.27 | 0.62 | 1.12 | 0.12 | 0 | 0 | 0.81 | 0.67 | 1.16 | 1.15 | 1.06 | 0.90 | 0.02 | 0.80 | 1.24 | 0.65 | 1.62 | 0.43 | 0.09 | 0.67 | 0.24 | 0 | 0.06 | 1.34 | 0 | 0.47 | 0 |
| 4.65 | 0 | 1.32 | 0.72 | 0.88 | 0 | 0 | 0 | 0.89 | 0.81 | 1.00 | 1.13 | 0.86 | 0.86 | 0.03 | 0.89 | 1.11 | 1.02 | 1.38 | 0.42 | 0.01 | 0.92 | 0.15 | 0 | 0 | 2.23 | 0 | 0.11 | 0 |
| 4.75 | 0 | 1.30 | 0.96 | 0.84 | 0 | 0 | 0 | 0.98 | 0.98 | 0.88 | 0.99 | 0.71 | 0.81 | 0 | 0.91 | 0.72 | 1.59 | 1.29 | 0.45 | 0.01 | 0.82 | 0.06 | 0 | 0 | 3.26 | 0 | 0.08 | 0 |
| 4.85 | 0 | 1.44 | 0.94 | 0.79 | 0 | 0 | 0 | 1.00 | 1.09 | 0.75 | 0.84 | 0.67 | 0.64 | 0.02 | 1.14 | 0.46 | 1.99 | 1.16 | 0.43 | 0.01 | 0.87 | 0.03 | 0 | 0 | 3.64 | 0 | 0.03 | 0 |
| 4.95 | 0 | 1.42 | 1.01 | 0.60 | 0 | 0.05 | 0 | 0.94 | 1.12 | 0.78 | 0.80 | 0.68 | 0.69 | 0 | 1.19 | 0.42 | 1.99 | 1.30 | 0.31 | 0 | 0.79 | 0.02 | 0 | 0 | 2.59 | 0 | 0.02 | 0 |
| 5.05 | 0 | 1.43 | 0.98 | 0.40 | 0 | 0.02 | 0.02 | 0.82 | 1.07 | 0.84 | 0.88 | 0.81 | 0.76 | 0.04 | 1.38 | 0.60 | 2.04 | 1.55 | 0.33 | 0 | 0.70 | 0.01 | 0 | 0 | 2.11 | 0 | 0.02 | 0 |
| 5.15 | 0 | 1.40 | 1.06 | 0.33 | 0 | 0.07 | 0.14 | 0.71 | 1.01 | 0.99 | 0.96 | 0.89 | 0.96 | 0.08 | 1.54 | 0.86 | 1.96 | 1.37 | 0.23 | 0.02 | 0.48 | 0 | 0 | 0 | 1.60 | 0 | 0 | 0 |
| 5.25 | 0 | 1.16 | 0.88 | 0.45 | 0 | 0.07 | 0.13 | 0.60 | 0.89 | 1.20 | 1.27 | 1.23 | 1.30 | 0.15 | 1.60 | 1.02 | 1.82 | 1.57 | 0.16 | 0.06 | 0.29 | 0.01 | 0 | 0 | 1.12 | 0 | 0 | 0 |
| 5.35 | 0 | 1.00 | 0.98 | 0.41 | 0 | 0.38 | 0.36 | 0.53 | 0.75 | 1.44 | 1.42 | 1.42 | 1.60 | 0.17 | 1.44 | 1.59 | 1.48 | 1.88 | 0.16 | 0.11 | 0.20 | 0.01 | 0 | 0 | 0.51 | 0 | 0.02 | 0 |
| 5.45 | 0 | 0.83 | 1.11 | 0.40 | 0 | 0.67 | 0.77 | 0.54 | 0.75 | 1.62 | 1.60 | 1.68 | 1.91 | 0.32 | 1.22 | 1.82 | 1.55 | 2.07 | 0.18 | 0.23 | 0.27 | 0 | 0 | 0 | 0.29 | 0 | 0 | 0 |
| 5.55 | 0 | 0.70 | 1.22 | 0.43 | 0 | 1.04 | 1.51 | 0.62 | 0.73 | 1.78 | 1.58 | 1.62 | 2.06 | 0.54 | 1.10 | 2.12 | 1.56 | 2.29 | 0.28 | 0.44 | 0.48 | 0 | 0 | 0 | 0.14 | 0 | 0 | 0 |
| 5.65 | 0 | 0.78 | 1.24 | 0.64 | 0 | 1.23 | 2.42 | 0.73 | 0.83 | 1.70 | 1.52 | 1.57 | 1.96 | 0.76 | 0.96 | 1.88 | 1.50 | 2.37 | 0.41 | 0.65 | 0.55 | 0.01 | 0 | 0 | 0.23 | 0 | 0 | 0 |
| 5.75 | 0 | 0.86 | 1.07 | 0.79 | 0 | 2.21 | 3.29 | 0.85 | 0.94 | 1.61 | 1.26 | 1.49 | 1.71 | 0.93 | 0.91 | 1.78 | 1.89 | 2.57 | 0.65 | 0.93 | 0.77 | 0.06 | 0 | 0.05 | 0.46 | 0 | 0.02 | 0 |
| 5.85 | 0.07 | 1.01 | 1.00 | 1.20 | 0 | 2.26 | 3.64 | 0.96 | 1.11 | 1.43 | 1.09 | 1.34 | 1.37 | 1.01 | 0.91 | 1.47 | 1.94 | 1.94 | 0.81 | 1.35 | 1.09 | 0.11 | 0 | 0.30 | 0.49 | 0 | 0.07 | 0 |
| 5.95 | 0 | 1.15 | 0.79 | 1.41 | 0 | 1.91 | 3.89 | 1.05 | 1.29 | 1.25 | 0.91 | 1.11 | 1.08 | 0.98 | 0.85 | 1.05 | 2.32 | 1.55 | 1.01 | 1.61 | 1.14 | 0.25 | 0 | 0.39 | 0.89 | 0 | 0.10 | 0 |

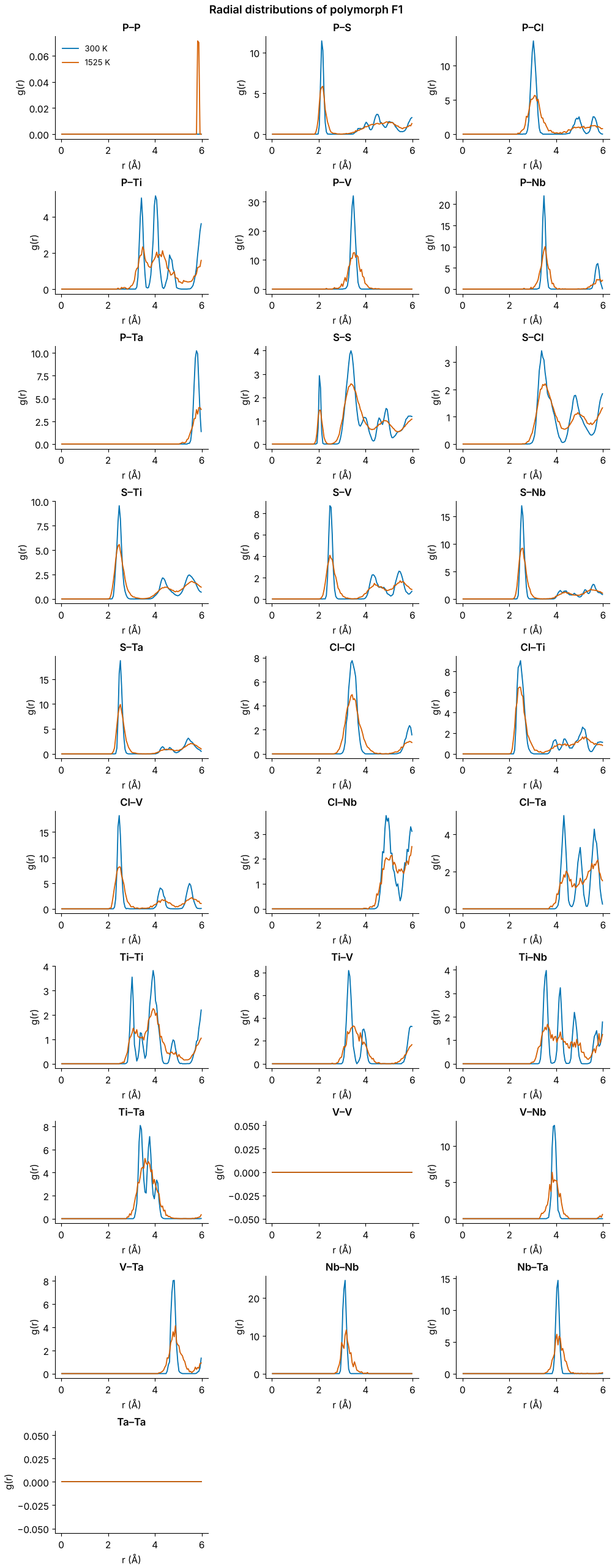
The radial distribution of each pair of elements in polymorph F1, at 300 and 1525 K.

The number of neighbours is the integral of 4πr²ρ g(r) out to the minimum after the first peak, on the finer steps. A peak under 0.8 doesn't count, and a pair is left out unless g(r), smoothed, then falls to under 1 and under 0.6 of the peak within the range gathered.

| T (K) | Pair | Peak (Å) | Height | Minimum (Å) | Of the second round the first | Of the first round the second |
| --- | --- | --- | --- | --- | --- | --- |
| 300 | P–S | 2.12 | 11.4 | 2.60 | 3.00 | 0.19 |
| 600 | P–S | 2.12 | 9.6 | 2.65 | 3.00 | 0.19 |
| 900 | P–S | 2.12 | 7.7 | 3.00 | 3.00 | 0.19 |
| 1225 | P–S | 2.12 | 7.0 | 2.90 | 2.99 | 0.19 |
| 1525 | P–S | 2.18 | 5.9 | 2.95 | 2.99 | 0.19 |
| 300 | P–Cl | 3.03 | 13.6 | 3.55 | 3.00 | 0.75 |
| 600 | P–Cl | 3.08 | 9.7 | 3.85 | 3.00 | 0.75 |
| 900 | P–Cl | 3.03 | 8.0 | 3.95 | 3.00 | 0.75 |
| 1225 | P–Cl | 3.08 | 7.0 | 4.00 | 3.00 | 0.75 |
| 1525 | P–Cl | 3.08 | 5.7 | 4.15 | 3.01 | 0.75 |
| 300 | P–Ti | 3.43 | 5.0 | 3.70 | 1.00 | 0.25 |
| 600 | P–Ti | 3.43 | 3.9 | 3.70 | 0.99 | 0.25 |
| 900 | P–Ti | 3.48 | 2.8 | 3.75 | 1.05 | 0.26 |
| 300 | P–V | 3.48 | 32.0 | 3.95 | 2.00 | 2.00 |
| 600 | P–V | 3.48 | 21.5 | 4.10 | 2.00 | 2.00 |
| 900 | P–V | 3.48 | 18.2 | 4.15 | 2.00 | 2.00 |
| 1225 | P–V | 3.53 | 15.1 | 4.55 | 2.00 | 2.00 |
| 1525 | P–V | 3.53 | 12.6 | 4.75 | 2.00 | 2.00 |
| 300 | P–Nb | 3.48 | 22.0 | 3.90 | 1.00 | 1.00 |
| 600 | P–Nb | 3.53 | 15.1 | 4.00 | 1.00 | 1.00 |
| 900 | P–Nb | 3.43 | 12.6 | 4.10 | 1.00 | 1.00 |
| 1225 | P–Nb | 3.48 | 9.6 | 4.65 | 1.00 | 1.00 |
| 1525 | P–Nb | 3.53 | 10.0 | 4.55 | 1.00 | 1.00 |
| 300 | S–S | 2.02 | 2.9 | 2.35 | 0.50 | 0.50 |
| 600 | S–S | 2.02 | 2.2 | 2.45 | 0.50 | 0.50 |
| 900 | S–S | 2.02 | 2.0 | 2.50 | 0.50 | 0.50 |
| 1225 | S–S | 2.02 | 1.6 | 2.50 | 0.50 | 0.50 |
| 1525 | S–S | 2.08 | 1.4 | 2.50 | 0.50 | 0.50 |
| 300 | S–Cl | 3.38 | 3.4 | 4.30 | 2.12 | 8.50 |
| 600 | S–Cl | 3.38 | 2.8 | 4.35 | 2.14 | 8.54 |
| 900 | S–Cl | 3.38 | 2.6 | 4.35 | 2.13 | 8.52 |
| 1225 | S–Cl | 3.48 | 2.4 | 4.35 | 2.10 | 8.42 |
| 1525 | S–Cl | 3.53 | 2.2 | 4.35 | 2.08 | 8.30 |
| 300 | S–Ti | 2.48 | 9.5 | 3.20 | 1.31 | 5.25 |
| 600 | S–Ti | 2.48 | 7.7 | 3.50 | 1.31 | 5.25 |
| 900 | S–Ti | 2.48 | 6.7 | 3.50 | 1.31 | 5.25 |
| 1225 | S–Ti | 2.48 | 6.0 | 3.50 | 1.31 | 5.25 |
| 1525 | S–Ti | 2.48 | 5.6 | 3.50 | 1.31 | 5.24 |
| 300 | S–V | 2.48 | 8.7 | 3.00 | 0.25 | 4.00 |
| 600 | S–V | 2.53 | 6.5 | 3.30 | 0.25 | 4.00 |
| 900 | S–V | 2.48 | 5.3 | 3.40 | 0.25 | 4.00 |
| 1225 | S–V | 2.48 | 4.5 | 3.50 | 0.25 | 4.00 |
| 1525 | S–V | 2.48 | 4.1 | 3.50 | 0.25 | 4.00 |
| 300 | S–Nb | 2.53 | 16.9 | 3.00 | 0.50 | 8.00 |
| 600 | S–Nb | 2.53 | 13.5 | 3.20 | 0.50 | 8.00 |
| 900 | S–Nb | 2.53 | 11.4 | 3.50 | 0.50 | 8.00 |
| 1225 | S–Nb | 2.48 | 10.1 | 3.45 | 0.50 | 8.00 |
| 1525 | S–Nb | 2.58 | 9.2 | 3.45 | 0.50 | 7.99 |
| 300 | S–Ta | 2.53 | 18.7 | 3.00 | 0.50 | 8.00 |
| 600 | S–Ta | 2.53 | 13.6 | 3.10 | 0.50 | 8.00 |
| 900 | S–Ta | 2.53 | 12.2 | 3.40 | 0.50 | 8.00 |
| 1225 | S–Ta | 2.53 | 10.9 | 3.65 | 0.50 | 8.00 |
| 1525 | S–Ta | 2.53 | 9.9 | 3.60 | 0.50 | 7.99 |
| 300 | Cl–Cl | 3.43 | 7.7 | 4.15 | 3.50 | 3.50 |
| 600 | Cl–Cl | 3.43 | 6.3 | 4.40 | 3.50 | 3.50 |
| 900 | Cl–Cl | 3.38 | 5.7 | 4.65 | 3.50 | 3.50 |
| 1225 | Cl–Cl | 3.38 | 5.2 | 4.75 | 3.50 | 3.50 |
| 1525 | Cl–Cl | 3.43 | 4.9 | 4.80 | 3.50 | 3.50 |
| 300 | Cl–Ti | 2.48 | 9.0 | 3.20 | 1.75 | 1.75 |
| 600 | Cl–Ti | 2.43 | 8.1 | 3.45 | 1.75 | 1.75 |
| 900 | Cl–Ti | 2.43 | 7.7 | 3.40 | 1.75 | 1.75 |
| 1225 | Cl–Ti | 2.43 | 7.4 | 3.45 | 1.74 | 1.74 |
| 1525 | Cl–Ti | 2.43 | 6.5 | 3.45 | 1.74 | 1.74 |
| 300 | Cl–V | 2.48 | 18.2 | 3.05 | 0.50 | 2.00 |
| 600 | Cl–V | 2.53 | 12.4 | 3.20 | 0.50 | 2.00 |
| 900 | Cl–V | 2.48 | 11.4 | 3.35 | 0.50 | 2.00 |
| 1225 | Cl–V | 2.43 | 9.9 | 3.45 | 0.50 | 2.00 |
| 1525 | Cl–V | 2.48 | 8.2 | 3.40 | 0.49 | 1.98 |
| 300 | Cl–Nb | 4.88 | 3.7 | 5.50 | 1.00 | 4.02 |
| 600 | Cl–Nb | 4.98 | 3.0 | 5.50 | 1.00 | 3.98 |
| 300 | Cl–Ta | 4.33 | 5.0 | 4.65 | 0.50 | 1.99 |
| 600 | Cl–Ta | 4.38 | 3.3 | 4.75 | 0.51 | 2.06 |
| 900 | Cl–Ta | 4.33 | 2.7 | 4.75 | 0.52 | 2.08 |
| 300 | Ti–Ti | 3.03 | 3.5 | 3.25 | 0.50 | 0.50 |
| 600 | Ti–Ti | 3.03 | 2.4 | 3.30 | 0.52 | 0.52 |
| 900 | Ti–Ti | 3.08 | 2.0 | 3.35 | 0.54 | 0.54 |
| 300 | Ti–V | 3.28 | 8.2 | 3.70 | 0.50 | 2.01 |
| 900 | Ti–V | 3.38 | 4.6 | 4.70 | 0.75 | 3.00 |
| 1225 | Ti–V | 3.43 | 3.6 | 4.80 | 0.75 | 3.00 |
| 1525 | Ti–V | 3.48 | 3.3 | 5.00 | 0.75 | 3.00 |
| 300 | Ti–Nb | 3.58 | 4.0 | 3.90 | 0.25 | 1.00 |
| 600 | Ti–Nb | 3.58 | 2.9 | 3.90 | 0.25 | 1.02 |
| 900 | Ti–Nb | 3.53 | 2.8 | 3.90 | 0.25 | 1.00 |
| 1225 | Ti–Nb | 3.53 | 2.3 | 3.95 | 0.26 | 1.04 |
| 1525 | Ti–Nb | 3.62 | 1.7 | 5.40 | 0.76 | 3.03 |
| 600 | Ti–Ta | 3.48 | 5.8 | 4.70 | 1.25 | 5.00 |
| 900 | Ti–Ta | 3.62 | 5.1 | 4.75 | 1.25 | 5.00 |
| 1225 | Ti–Ta | 3.78 | 5.2 | 5.05 | 1.25 | 5.00 |
| 1525 | Ti–Ta | 3.58 | 5.2 | 5.50 | 1.25 | 5.00 |
| 300 | V–Nb | 3.93 | 12.8 | 4.35 | 1.00 | 1.00 |
| 600 | V–Nb | 3.88 | 9.8 | 4.45 | 1.00 | 1.00 |
| 900 | V–Nb | 3.88 | 10.4 | 4.65 | 1.00 | 1.00 |
| 1225 | V–Nb | 3.93 | 7.4 | 4.65 | 1.00 | 1.00 |
| 1525 | V–Nb | 3.83 | 6.4 | 4.70 | 1.00 | 1.00 |
| 300 | V–Ta | 4.83 | 8.0 | 5.30 | 1.00 | 1.00 |
| 600 | V–Ta | 4.78 | 5.5 | 5.40 | 1.00 | 1.00 |
| 900 | V–Ta | 4.83 | 4.9 | 5.50 | 1.00 | 1.00 |
| 1225 | V–Ta | 4.83 | 5.4 | 5.55 | 1.00 | 1.00 |
| 1525 | V–Ta | 4.88 | 4.1 | 5.60 | 1.00 | 1.00 |
| 300 | Nb–Nb | 3.12 | 24.6 | 3.50 | 1.00 | 1.00 |
| 600 | Nb–Nb | 3.08 | 17.5 | 3.60 | 1.00 | 1.00 |
| 900 | Nb–Nb | 3.12 | 13.4 | 3.80 | 1.00 | 1.00 |
| 1225 | Nb–Nb | 3.08 | 12.3 | 4.05 | 1.00 | 1.00 |
| 1525 | Nb–Nb | 3.18 | 11.5 | 4.25 | 1.00 | 1.00 |
| 300 | Nb–Ta | 4.08 | 14.7 | 4.45 | 1.00 | 1.00 |
| 600 | Nb–Ta | 4.08 | 10.3 | 4.60 | 1.00 | 1.00 |
| 900 | Nb–Ta | 4.08 | 8.4 | 4.65 | 1.00 | 1.00 |
| 1225 | Nb–Ta | 4.12 | 7.5 | 4.90 | 1.00 | 1.00 |
| 1525 | Nb–Ta | 4.03 | 6.2 | 5.50 | 1.00 | 1.00 |

### Vibrational spectra

Each element's spectrum is the power of the Fourier transform of its velocities, in overlapping windows of 4 ps, with the frequencies corrected for the time step. For comparison the 1344 harmonic modes of the same box were found at 0 K by finite displacements, up to 17.2 THz, and none is imaginary beyond 0.3i THz. The difference between the two is from expansion and anharmonic motion.

The spectrum of P in 1/THz, smoothed by a Gaussian of σ = 0.15 THz, up to 19.6 THz and without the empty rows:

| THz | Harmonic | 300 K | 600 K | 900 K | 1225 K | 1525 K |
| --- | --- | --- | --- | --- | --- | --- |
| 0.12 | 0.003 | 0.000 | 0.000 | 0.000 | 0.001 | 0.001 |
| 0.38 | 0.000 | 0.000 | 0.001 | 0.001 | 0.002 | 0.004 |
| 0.62 | 0.003 | 0.002 | 0.004 | 0.005 | 0.007 | 0.011 |
| 0.88 | 0.007 | 0.007 | 0.009 | 0.010 | 0.014 | 0.017 |
| 1.12 | 0.013 | 0.015 | 0.014 | 0.014 | 0.018 | 0.022 |
| 1.38 | 0.021 | 0.019 | 0.016 | 0.019 | 0.021 | 0.031 |
| 1.62 | 0.018 | 0.030 | 0.019 | 0.027 | 0.026 | 0.040 |
| 1.88 | 0.033 | 0.040 | 0.027 | 0.034 | 0.035 | 0.052 |
| 2.12 | 0.030 | 0.034 | 0.042 | 0.050 | 0.050 | 0.068 |
| 2.38 | 0.042 | 0.042 | 0.058 | 0.068 | 0.065 | 0.077 |
| 2.62 | 0.072 | 0.061 | 0.071 | 0.076 | 0.072 | 0.079 |
| 2.88 | 0.073 | 0.076 | 0.083 | 0.075 | 0.068 | 0.071 |
| 3.12 | 0.083 | 0.072 | 0.071 | 0.062 | 0.063 | 0.061 |
| 3.38 | 0.048 | 0.054 | 0.050 | 0.053 | 0.062 | 0.065 |
| 3.62 | 0.044 | 0.052 | 0.052 | 0.064 | 0.070 | 0.075 |
| 3.88 | 0.051 | 0.064 | 0.069 | 0.080 | 0.076 | 0.077 |
| 4.12 | 0.080 | 0.071 | 0.076 | 0.076 | 0.069 | 0.071 |
| 4.38 | 0.068 | 0.062 | 0.062 | 0.059 | 0.068 | 0.074 |
| 4.62 | 0.045 | 0.054 | 0.055 | 0.065 | 0.085 | 0.089 |
| 4.88 | 0.044 | 0.062 | 0.067 | 0.084 | 0.105 | 0.099 |
| 5.12 | 0.064 | 0.080 | 0.096 | 0.101 | 0.108 | 0.102 |
| 5.38 | 0.076 | 0.101 | 0.117 | 0.105 | 0.099 | 0.101 |
| 5.62 | 0.125 | 0.115 | 0.111 | 0.097 | 0.090 | 0.090 |
| 5.88 | 0.134 | 0.104 | 0.095 | 0.085 | 0.078 | 0.074 |
| 6.12 | 0.102 | 0.079 | 0.084 | 0.077 | 0.072 | 0.070 |
| 6.38 | 0.066 | 0.073 | 0.075 | 0.071 | 0.071 | 0.069 |
| 6.62 | 0.076 | 0.075 | 0.071 | 0.068 | 0.067 | 0.060 |
| 6.88 | 0.071 | 0.071 | 0.071 | 0.063 | 0.055 | 0.050 |
| 7.12 | 0.071 | 0.071 | 0.056 | 0.050 | 0.043 | 0.043 |
| 7.38 | 0.074 | 0.055 | 0.037 | 0.038 | 0.038 | 0.039 |
| 7.62 | 0.036 | 0.034 | 0.032 | 0.036 | 0.034 | 0.037 |
| 7.88 | 0.022 | 0.031 | 0.034 | 0.035 | 0.030 | 0.037 |
| 8.12 | 0.034 | 0.031 | 0.032 | 0.031 | 0.031 | 0.040 |
| 8.38 | 0.033 | 0.025 | 0.028 | 0.031 | 0.035 | 0.044 |
| 8.62 | 0.019 | 0.020 | 0.028 | 0.032 | 0.038 | 0.045 |
| 8.88 | 0.014 | 0.023 | 0.032 | 0.036 | 0.040 | 0.042 |
| 9.12 | 0.022 | 0.028 | 0.035 | 0.039 | 0.040 | 0.040 |
| 9.38 | 0.033 | 0.030 | 0.040 | 0.038 | 0.036 | 0.038 |
| 9.62 | 0.027 | 0.035 | 0.040 | 0.032 | 0.032 | 0.039 |
| 9.88 | 0.043 | 0.035 | 0.029 | 0.025 | 0.031 | 0.040 |
| 10.12 | 0.041 | 0.022 | 0.021 | 0.022 | 0.034 | 0.039 |
| 10.38 | 0.013 | 0.014 | 0.019 | 0.022 | 0.038 | 0.042 |
| 10.62 | 0.009 | 0.013 | 0.017 | 0.022 | 0.043 | 0.053 |
| 10.88 | 0.010 | 0.012 | 0.015 | 0.025 | 0.057 | 0.073 |
| 11.12 | 0.012 | 0.009 | 0.015 | 0.032 | 0.082 | 0.097 |
| 11.38 | 0.007 | 0.008 | 0.023 | 0.055 | 0.107 | 0.111 |
| 11.62 | 0.005 | 0.010 | 0.052 | 0.103 | 0.121 | 0.119 |
| 11.88 | 0.003 | 0.022 | 0.121 | 0.144 | 0.131 | 0.137 |
| 12.12 | 0.001 | 0.088 | 0.178 | 0.133 | 0.143 | 0.145 |
| 12.38 | 0.036 | 0.198 | 0.158 | 0.121 | 0.174 | 0.152 |
| 12.62 | 0.307 | 0.175 | 0.160 | 0.160 | 0.199 | 0.159 |
| 12.88 | 0.237 | 0.137 | 0.215 | 0.230 | 0.197 | 0.150 |
| 13.12 | 0.070 | 0.236 | 0.233 | 0.267 | 0.173 | 0.120 |
| 13.38 | 0.263 | 0.285 | 0.219 | 0.231 | 0.130 | 0.087 |
| 13.62 | 0.296 | 0.276 | 0.228 | 0.169 | 0.079 | 0.060 |
| 13.88 | 0.269 | 0.281 | 0.171 | 0.093 | 0.043 | 0.040 |
| 14.12 | 0.370 | 0.179 | 0.071 | 0.038 | 0.027 | 0.028 |
| 14.38 | 0.121 | 0.053 | 0.020 | 0.017 | 0.020 | 0.020 |
| 14.62 | 0.004 | 0.009 | 0.009 | 0.011 | 0.016 | 0.016 |
| 14.88 | 0.000 | 0.004 | 0.006 | 0.008 | 0.012 | 0.014 |
| 15.12 | 0.000 | 0.003 | 0.005 | 0.006 | 0.009 | 0.012 |
| 15.38 | 0.000 | 0.002 | 0.004 | 0.005 | 0.008 | 0.010 |
| 15.62 | 0.000 | 0.002 | 0.003 | 0.005 | 0.007 | 0.009 |
| 15.88 | 0.000 | 0.001 | 0.003 | 0.005 | 0.006 | 0.007 |
| 16.12 | 0.000 | 0.001 | 0.003 | 0.004 | 0.005 | 0.006 |
| 16.38 | 0.000 | 0.001 | 0.003 | 0.003 | 0.005 | 0.005 |
| 16.62 | 0.001 | 0.001 | 0.002 | 0.003 | 0.004 | 0.005 |
| 16.88 | 0.000 | 0.001 | 0.002 | 0.002 | 0.003 | 0.005 |
| 17.12 | 0.000 | 0.001 | 0.002 | 0.002 | 0.003 | 0.005 |
| 17.38 | 0.000 | 0.001 | 0.001 | 0.002 | 0.003 | 0.006 |
| 17.62 | 0.000 | 0.001 | 0.001 | 0.002 | 0.002 | 0.004 |
| 17.88 | 0.000 | 0.001 | 0.001 | 0.001 | 0.002 | 0.003 |
| 18.12 | 0.000 | 0.000 | 0.001 | 0.001 | 0.002 | 0.003 |
| 18.38 | 0.000 | 0.000 | 0.001 | 0.001 | 0.002 | 0.003 |
| 18.62 | 0.000 | 0.000 | 0.001 | 0.001 | 0.002 | 0.002 |
| 18.88 | 0.000 | 0.000 | 0.001 | 0.001 | 0.002 | 0.002 |
| 19.12 | 0.000 | 0.000 | 0.001 | 0.001 | 0.002 | 0.002 |
| 19.38 | 0.000 | 0.000 | 0.001 | 0.001 | 0.002 | 0.002 |
| 19.62 | 0.000 | 0.000 | 0.001 | 0.001 | 0.001 | 0.002 |

The spectrum of S in 1/THz, smoothed by a Gaussian of σ = 0.15 THz, up to 19.6 THz and without the empty rows:

| THz | Harmonic | 300 K | 600 K | 900 K | 1225 K | 1525 K |
| --- | --- | --- | --- | --- | --- | --- |
| 0.12 | 0.003 | 0.000 | 0.000 | 0.000 | 0.000 | 0.000 |
| 0.38 | 0.000 | 0.000 | 0.001 | 0.001 | 0.001 | 0.003 |
| 0.62 | 0.002 | 0.002 | 0.004 | 0.005 | 0.006 | 0.010 |
| 0.88 | 0.007 | 0.010 | 0.011 | 0.011 | 0.014 | 0.018 |
| 1.12 | 0.016 | 0.020 | 0.017 | 0.015 | 0.021 | 0.022 |
| 1.38 | 0.022 | 0.021 | 0.018 | 0.018 | 0.022 | 0.027 |
| 1.62 | 0.018 | 0.026 | 0.018 | 0.023 | 0.025 | 0.032 |
| 1.88 | 0.027 | 0.032 | 0.023 | 0.028 | 0.029 | 0.038 |
| 2.12 | 0.025 | 0.028 | 0.031 | 0.033 | 0.036 | 0.045 |
| 2.38 | 0.028 | 0.027 | 0.039 | 0.040 | 0.048 | 0.057 |
| 2.62 | 0.040 | 0.041 | 0.051 | 0.055 | 0.065 | 0.077 |
| 2.88 | 0.054 | 0.067 | 0.074 | 0.079 | 0.082 | 0.089 |
| 3.12 | 0.083 | 0.089 | 0.088 | 0.093 | 0.090 | 0.091 |
| 3.38 | 0.090 | 0.088 | 0.084 | 0.093 | 0.092 | 0.094 |
| 3.62 | 0.076 | 0.083 | 0.084 | 0.100 | 0.093 | 0.093 |
| 3.88 | 0.079 | 0.093 | 0.093 | 0.102 | 0.088 | 0.085 |
| 4.12 | 0.097 | 0.094 | 0.090 | 0.086 | 0.076 | 0.074 |
| 4.38 | 0.081 | 0.076 | 0.075 | 0.068 | 0.067 | 0.068 |
| 4.62 | 0.065 | 0.061 | 0.062 | 0.059 | 0.066 | 0.067 |
| 4.88 | 0.054 | 0.052 | 0.055 | 0.059 | 0.067 | 0.068 |
| 5.12 | 0.046 | 0.052 | 0.061 | 0.062 | 0.067 | 0.070 |
| 5.38 | 0.048 | 0.060 | 0.065 | 0.063 | 0.068 | 0.075 |
| 5.62 | 0.064 | 0.060 | 0.060 | 0.063 | 0.072 | 0.080 |
| 5.88 | 0.059 | 0.052 | 0.063 | 0.067 | 0.078 | 0.088 |
| 6.12 | 0.042 | 0.056 | 0.073 | 0.074 | 0.089 | 0.102 |
| 6.38 | 0.061 | 0.072 | 0.079 | 0.083 | 0.106 | 0.118 |
| 6.62 | 0.081 | 0.080 | 0.090 | 0.103 | 0.127 | 0.131 |
| 6.88 | 0.077 | 0.092 | 0.117 | 0.132 | 0.145 | 0.141 |
| 7.12 | 0.108 | 0.117 | 0.151 | 0.155 | 0.157 | 0.145 |
| 7.38 | 0.140 | 0.149 | 0.169 | 0.163 | 0.156 | 0.141 |
| 7.62 | 0.171 | 0.179 | 0.167 | 0.157 | 0.145 | 0.134 |
| 7.88 | 0.168 | 0.184 | 0.158 | 0.144 | 0.135 | 0.126 |
| 8.12 | 0.179 | 0.165 | 0.146 | 0.132 | 0.123 | 0.118 |
| 8.38 | 0.153 | 0.148 | 0.133 | 0.119 | 0.112 | 0.113 |
| 8.62 | 0.134 | 0.128 | 0.114 | 0.109 | 0.107 | 0.109 |
| 8.88 | 0.123 | 0.104 | 0.102 | 0.105 | 0.106 | 0.107 |
| 9.12 | 0.089 | 0.102 | 0.101 | 0.107 | 0.105 | 0.103 |
| 9.38 | 0.094 | 0.109 | 0.104 | 0.109 | 0.101 | 0.094 |
| 9.62 | 0.109 | 0.104 | 0.104 | 0.106 | 0.093 | 0.083 |
| 9.88 | 0.116 | 0.099 | 0.096 | 0.093 | 0.082 | 0.072 |
| 10.12 | 0.098 | 0.095 | 0.083 | 0.081 | 0.069 | 0.061 |
| 10.38 | 0.092 | 0.087 | 0.076 | 0.074 | 0.057 | 0.050 |
| 10.62 | 0.070 | 0.079 | 0.071 | 0.062 | 0.048 | 0.041 |
| 10.88 | 0.082 | 0.072 | 0.058 | 0.048 | 0.039 | 0.034 |
| 11.12 | 0.095 | 0.056 | 0.044 | 0.036 | 0.033 | 0.031 |
| 11.38 | 0.057 | 0.043 | 0.031 | 0.028 | 0.029 | 0.028 |
| 11.62 | 0.048 | 0.032 | 0.024 | 0.026 | 0.027 | 0.026 |
| 11.88 | 0.026 | 0.020 | 0.025 | 0.026 | 0.025 | 0.024 |
| 12.12 | 0.006 | 0.019 | 0.027 | 0.023 | 0.023 | 0.023 |
| 12.38 | 0.012 | 0.028 | 0.023 | 0.019 | 0.023 | 0.021 |
| 12.62 | 0.040 | 0.023 | 0.019 | 0.019 | 0.023 | 0.021 |
| 12.88 | 0.030 | 0.015 | 0.019 | 0.021 | 0.022 | 0.020 |
| 13.12 | 0.009 | 0.017 | 0.019 | 0.022 | 0.019 | 0.017 |
| 13.38 | 0.015 | 0.019 | 0.017 | 0.019 | 0.015 | 0.014 |
| 13.62 | 0.018 | 0.018 | 0.017 | 0.015 | 0.012 | 0.012 |
| 13.88 | 0.015 | 0.018 | 0.014 | 0.010 | 0.009 | 0.010 |
| 14.12 | 0.021 | 0.012 | 0.007 | 0.007 | 0.008 | 0.010 |
| 14.38 | 0.007 | 0.004 | 0.004 | 0.005 | 0.008 | 0.010 |
| 14.62 | 0.000 | 0.002 | 0.004 | 0.005 | 0.009 | 0.012 |
| 14.88 | 0.000 | 0.002 | 0.004 | 0.006 | 0.010 | 0.016 |
| 15.12 | 0.000 | 0.002 | 0.004 | 0.007 | 0.013 | 0.021 |
| 15.38 | 0.000 | 0.002 | 0.005 | 0.009 | 0.021 | 0.028 |
| 15.62 | 0.000 | 0.003 | 0.009 | 0.017 | 0.035 | 0.039 |
| 15.88 | 0.000 | 0.007 | 0.021 | 0.039 | 0.052 | 0.047 |
| 16.12 | 0.002 | 0.026 | 0.052 | 0.066 | 0.058 | 0.047 |
| 16.38 | 0.044 | 0.069 | 0.082 | 0.067 | 0.050 | 0.038 |
| 16.62 | 0.123 | 0.082 | 0.074 | 0.049 | 0.034 | 0.023 |
| 16.88 | 0.089 | 0.063 | 0.046 | 0.029 | 0.018 | 0.013 |
| 17.12 | 0.059 | 0.033 | 0.019 | 0.013 | 0.009 | 0.008 |
| 17.38 | 0.012 | 0.010 | 0.006 | 0.006 | 0.005 | 0.005 |
| 17.62 | 0.000 | 0.002 | 0.003 | 0.003 | 0.004 | 0.004 |
| 17.88 | 0.000 | 0.001 | 0.002 | 0.002 | 0.003 | 0.003 |
| 18.12 | 0.000 | 0.001 | 0.001 | 0.002 | 0.002 | 0.003 |
| 18.38 | 0.000 | 0.001 | 0.001 | 0.002 | 0.002 | 0.002 |
| 18.62 | 0.000 | 0.001 | 0.001 | 0.001 | 0.002 | 0.002 |
| 18.88 | 0.000 | 0.000 | 0.001 | 0.001 | 0.001 | 0.002 |
| 19.12 | 0.000 | 0.000 | 0.001 | 0.001 | 0.001 | 0.001 |
| 19.38 | 0.000 | 0.000 | 0.001 | 0.001 | 0.001 | 0.001 |
| 19.62 | 0.000 | 0.000 | 0.001 | 0.001 | 0.001 | 0.001 |

The spectrum of Cl in 1/THz, smoothed by a Gaussian of σ = 0.15 THz, up to 19.6 THz and without the empty rows:

| THz | Harmonic | 300 K | 600 K | 900 K | 1225 K | 1525 K |
| --- | --- | --- | --- | --- | --- | --- |
| 0.12 | 0.004 | 0.000 | 0.000 | 0.000 | 0.000 | 0.000 |
| 0.38 | 0.000 | 0.000 | 0.001 | 0.001 | 0.002 | 0.003 |
| 0.62 | 0.002 | 0.002 | 0.004 | 0.006 | 0.007 | 0.011 |
| 0.88 | 0.007 | 0.009 | 0.011 | 0.012 | 0.016 | 0.018 |
| 1.12 | 0.016 | 0.018 | 0.017 | 0.016 | 0.022 | 0.022 |
| 1.38 | 0.022 | 0.021 | 0.018 | 0.019 | 0.023 | 0.026 |
| 1.62 | 0.017 | 0.027 | 0.017 | 0.024 | 0.025 | 0.033 |
| 1.88 | 0.026 | 0.035 | 0.023 | 0.031 | 0.033 | 0.045 |
| 2.12 | 0.026 | 0.032 | 0.037 | 0.044 | 0.049 | 0.061 |
| 2.38 | 0.036 | 0.038 | 0.053 | 0.060 | 0.069 | 0.075 |
| 2.62 | 0.064 | 0.057 | 0.067 | 0.074 | 0.086 | 0.091 |
| 2.88 | 0.070 | 0.082 | 0.087 | 0.092 | 0.097 | 0.104 |
| 3.12 | 0.098 | 0.099 | 0.102 | 0.106 | 0.107 | 0.112 |
| 3.38 | 0.096 | 0.105 | 0.108 | 0.114 | 0.117 | 0.126 |
| 3.62 | 0.111 | 0.117 | 0.115 | 0.131 | 0.129 | 0.145 |
| 3.88 | 0.114 | 0.133 | 0.130 | 0.147 | 0.144 | 0.160 |
| 4.12 | 0.138 | 0.136 | 0.141 | 0.150 | 0.162 | 0.172 |
| 4.38 | 0.123 | 0.137 | 0.153 | 0.161 | 0.192 | 0.195 |
| 4.62 | 0.147 | 0.158 | 0.177 | 0.187 | 0.214 | 0.218 |
| 4.88 | 0.181 | 0.175 | 0.192 | 0.205 | 0.222 | 0.218 |
| 5.12 | 0.166 | 0.192 | 0.213 | 0.218 | 0.219 | 0.199 |
| 5.38 | 0.161 | 0.235 | 0.233 | 0.220 | 0.204 | 0.184 |
| 5.62 | 0.256 | 0.242 | 0.211 | 0.202 | 0.193 | 0.180 |
| 5.88 | 0.233 | 0.195 | 0.185 | 0.190 | 0.186 | 0.177 |
| 6.12 | 0.145 | 0.174 | 0.195 | 0.191 | 0.176 | 0.169 |
| 6.38 | 0.194 | 0.202 | 0.209 | 0.186 | 0.165 | 0.149 |
| 6.62 | 0.236 | 0.211 | 0.192 | 0.172 | 0.146 | 0.126 |
| 6.88 | 0.212 | 0.181 | 0.164 | 0.146 | 0.120 | 0.112 |
| 7.12 | 0.177 | 0.150 | 0.131 | 0.112 | 0.096 | 0.097 |
| 7.38 | 0.178 | 0.108 | 0.095 | 0.085 | 0.081 | 0.083 |
| 7.62 | 0.086 | 0.074 | 0.072 | 0.069 | 0.075 | 0.079 |
| 7.88 | 0.054 | 0.064 | 0.059 | 0.060 | 0.075 | 0.077 |
| 8.12 | 0.067 | 0.056 | 0.055 | 0.060 | 0.076 | 0.073 |
| 8.38 | 0.051 | 0.051 | 0.061 | 0.064 | 0.072 | 0.067 |
| 8.62 | 0.041 | 0.053 | 0.071 | 0.066 | 0.064 | 0.058 |
| 8.88 | 0.045 | 0.059 | 0.076 | 0.067 | 0.054 | 0.048 |
| 9.12 | 0.056 | 0.067 | 0.069 | 0.063 | 0.044 | 0.040 |
| 9.38 | 0.070 | 0.072 | 0.057 | 0.050 | 0.035 | 0.033 |
| 9.62 | 0.073 | 0.067 | 0.044 | 0.035 | 0.028 | 0.026 |
| 9.88 | 0.072 | 0.051 | 0.031 | 0.025 | 0.022 | 0.022 |
| 10.12 | 0.052 | 0.031 | 0.021 | 0.019 | 0.017 | 0.018 |
| 10.38 | 0.024 | 0.018 | 0.015 | 0.015 | 0.014 | 0.014 |
| 10.62 | 0.010 | 0.012 | 0.012 | 0.012 | 0.011 | 0.012 |
| 10.88 | 0.011 | 0.010 | 0.009 | 0.009 | 0.009 | 0.011 |
| 11.12 | 0.010 | 0.007 | 0.006 | 0.008 | 0.008 | 0.009 |
| 11.38 | 0.005 | 0.004 | 0.005 | 0.006 | 0.007 | 0.008 |
| 11.62 | 0.003 | 0.003 | 0.004 | 0.006 | 0.007 | 0.008 |
| 11.88 | 0.001 | 0.002 | 0.004 | 0.005 | 0.007 | 0.007 |
| 12.12 | 0.000 | 0.002 | 0.004 | 0.005 | 0.006 | 0.006 |
| 12.38 | 0.001 | 0.002 | 0.004 | 0.005 | 0.005 | 0.006 |
| 12.62 | 0.002 | 0.002 | 0.003 | 0.004 | 0.005 | 0.005 |
| 12.88 | 0.002 | 0.002 | 0.003 | 0.004 | 0.005 | 0.005 |
| 13.12 | 0.001 | 0.002 | 0.003 | 0.003 | 0.004 | 0.004 |
| 13.38 | 0.001 | 0.002 | 0.003 | 0.003 | 0.004 | 0.004 |
| 13.62 | 0.001 | 0.001 | 0.002 | 0.003 | 0.003 | 0.004 |
| 13.88 | 0.000 | 0.001 | 0.002 | 0.002 | 0.003 | 0.003 |
| 14.12 | 0.000 | 0.001 | 0.002 | 0.002 | 0.003 | 0.003 |
| 14.38 | 0.000 | 0.001 | 0.002 | 0.002 | 0.002 | 0.003 |
| 14.62 | 0.000 | 0.001 | 0.001 | 0.002 | 0.002 | 0.002 |
| 14.88 | 0.000 | 0.001 | 0.001 | 0.002 | 0.002 | 0.002 |
| 15.12 | 0.000 | 0.001 | 0.001 | 0.001 | 0.002 | 0.002 |
| 15.38 | 0.000 | 0.000 | 0.001 | 0.001 | 0.002 | 0.002 |
| 15.62 | 0.000 | 0.000 | 0.001 | 0.001 | 0.002 | 0.002 |
| 15.88 | 0.000 | 0.000 | 0.001 | 0.001 | 0.001 | 0.002 |
| 16.12 | 0.000 | 0.000 | 0.001 | 0.001 | 0.001 | 0.001 |
| 16.38 | 0.000 | 0.000 | 0.001 | 0.001 | 0.001 | 0.001 |
| 16.62 | 0.000 | 0.000 | 0.001 | 0.001 | 0.001 | 0.001 |
| 16.88 | 0.000 | 0.000 | 0.001 | 0.001 | 0.001 | 0.001 |
| 17.12 | 0.000 | 0.000 | 0.001 | 0.001 | 0.001 | 0.001 |
| 17.38 | 0.000 | 0.000 | 0.001 | 0.001 | 0.001 | 0.001 |
| 17.62 | 0.000 | 0.000 | 0.001 | 0.001 | 0.001 | 0.001 |
| 17.88 | 0.000 | 0.000 | 0.001 | 0.001 | 0.001 | 0.001 |
| 18.12 | 0.000 | 0.000 | 0.000 | 0.001 | 0.001 | 0.001 |
| 18.38 | 0.000 | 0.000 | 0.000 | 0.001 | 0.001 | 0.001 |
| 18.62 | 0.000 | 0.000 | 0.000 | 0.000 | 0.000 | 0.001 |

The spectrum of Ti in 1/THz, smoothed by a Gaussian of σ = 0.15 THz, up to 19.6 THz and without the empty rows:

| THz | Harmonic | 300 K | 600 K | 900 K | 1225 K | 1525 K |
| --- | --- | --- | --- | --- | --- | --- |
| 0.12 | 0.005 | 0.000 | 0.000 | 0.000 | 0.000 | 0.001 |
| 0.38 | 0.000 | 0.000 | 0.001 | 0.002 | 0.002 | 0.004 |
| 0.62 | 0.002 | 0.003 | 0.006 | 0.008 | 0.008 | 0.014 |
| 0.88 | 0.009 | 0.014 | 0.016 | 0.016 | 0.020 | 0.026 |
| 1.12 | 0.023 | 0.027 | 0.025 | 0.021 | 0.030 | 0.032 |
| 1.38 | 0.029 | 0.028 | 0.025 | 0.024 | 0.030 | 0.036 |
| 1.62 | 0.022 | 0.032 | 0.023 | 0.029 | 0.034 | 0.044 |
| 1.88 | 0.031 | 0.040 | 0.029 | 0.037 | 0.043 | 0.056 |
| 2.12 | 0.030 | 0.036 | 0.041 | 0.046 | 0.057 | 0.071 |
| 2.38 | 0.034 | 0.036 | 0.053 | 0.059 | 0.078 | 0.088 |
| 2.62 | 0.053 | 0.058 | 0.069 | 0.076 | 0.102 | 0.108 |
| 2.88 | 0.070 | 0.092 | 0.098 | 0.107 | 0.120 | 0.127 |
| 3.12 | 0.114 | 0.124 | 0.125 | 0.139 | 0.140 | 0.147 |
| 3.38 | 0.129 | 0.138 | 0.142 | 0.160 | 0.161 | 0.167 |
| 3.62 | 0.134 | 0.151 | 0.158 | 0.181 | 0.169 | 0.171 |
| 3.88 | 0.148 | 0.168 | 0.169 | 0.185 | 0.163 | 0.158 |
| 4.12 | 0.160 | 0.161 | 0.159 | 0.157 | 0.147 | 0.137 |
| 4.38 | 0.128 | 0.138 | 0.144 | 0.127 | 0.126 | 0.121 |
| 4.62 | 0.126 | 0.119 | 0.122 | 0.104 | 0.111 | 0.112 |
| 4.88 | 0.110 | 0.096 | 0.095 | 0.090 | 0.100 | 0.100 |
| 5.12 | 0.082 | 0.083 | 0.090 | 0.086 | 0.087 | 0.084 |
| 5.38 | 0.079 | 0.082 | 0.088 | 0.077 | 0.070 | 0.070 |
| 5.62 | 0.076 | 0.072 | 0.067 | 0.060 | 0.056 | 0.060 |
| 5.88 | 0.061 | 0.053 | 0.046 | 0.045 | 0.052 | 0.056 |
| 6.12 | 0.035 | 0.035 | 0.037 | 0.041 | 0.051 | 0.057 |
| 6.38 | 0.023 | 0.030 | 0.038 | 0.044 | 0.053 | 0.057 |
| 6.62 | 0.029 | 0.033 | 0.042 | 0.048 | 0.056 | 0.058 |
| 6.88 | 0.033 | 0.037 | 0.048 | 0.053 | 0.061 | 0.062 |
| 7.12 | 0.038 | 0.041 | 0.054 | 0.057 | 0.066 | 0.067 |
| 7.38 | 0.044 | 0.043 | 0.057 | 0.062 | 0.072 | 0.072 |
| 7.62 | 0.039 | 0.050 | 0.063 | 0.069 | 0.081 | 0.081 |
| 7.88 | 0.042 | 0.064 | 0.073 | 0.077 | 0.092 | 0.094 |
| 8.12 | 0.071 | 0.079 | 0.082 | 0.088 | 0.104 | 0.104 |
| 8.38 | 0.084 | 0.090 | 0.092 | 0.104 | 0.115 | 0.110 |
| 8.62 | 0.085 | 0.090 | 0.109 | 0.125 | 0.124 | 0.113 |
| 8.88 | 0.087 | 0.097 | 0.135 | 0.142 | 0.125 | 0.115 |
| 9.12 | 0.092 | 0.139 | 0.154 | 0.148 | 0.118 | 0.110 |
| 9.38 | 0.142 | 0.180 | 0.155 | 0.137 | 0.107 | 0.100 |
| 9.62 | 0.213 | 0.175 | 0.141 | 0.119 | 0.098 | 0.090 |
| 9.88 | 0.217 | 0.146 | 0.119 | 0.106 | 0.090 | 0.081 |
| 10.12 | 0.151 | 0.122 | 0.105 | 0.096 | 0.081 | 0.072 |
| 10.38 | 0.107 | 0.120 | 0.100 | 0.088 | 0.071 | 0.065 |
| 10.62 | 0.104 | 0.118 | 0.093 | 0.079 | 0.063 | 0.058 |
| 10.88 | 0.146 | 0.103 | 0.083 | 0.069 | 0.056 | 0.051 |
| 11.12 | 0.139 | 0.086 | 0.071 | 0.060 | 0.049 | 0.044 |
| 11.38 | 0.101 | 0.075 | 0.055 | 0.050 | 0.044 | 0.038 |
| 11.62 | 0.100 | 0.057 | 0.044 | 0.042 | 0.039 | 0.034 |
| 11.88 | 0.047 | 0.037 | 0.040 | 0.038 | 0.034 | 0.030 |
| 12.12 | 0.010 | 0.033 | 0.038 | 0.033 | 0.029 | 0.025 |
| 12.38 | 0.027 | 0.038 | 0.032 | 0.026 | 0.024 | 0.021 |
| 12.62 | 0.056 | 0.033 | 0.024 | 0.021 | 0.020 | 0.019 |
| 12.88 | 0.044 | 0.020 | 0.016 | 0.016 | 0.017 | 0.017 |
| 13.12 | 0.016 | 0.011 | 0.011 | 0.013 | 0.014 | 0.014 |
| 13.38 | 0.002 | 0.007 | 0.009 | 0.010 | 0.012 | 0.012 |
| 13.62 | 0.001 | 0.005 | 0.007 | 0.008 | 0.010 | 0.011 |
| 13.88 | 0.001 | 0.004 | 0.006 | 0.007 | 0.009 | 0.010 |
| 14.12 | 0.001 | 0.003 | 0.005 | 0.006 | 0.008 | 0.009 |
| 14.38 | 0.000 | 0.002 | 0.004 | 0.005 | 0.007 | 0.008 |
| 14.62 | 0.000 | 0.002 | 0.004 | 0.005 | 0.007 | 0.007 |
| 14.88 | 0.000 | 0.002 | 0.003 | 0.005 | 0.006 | 0.007 |
| 15.12 | 0.000 | 0.002 | 0.003 | 0.004 | 0.006 | 0.006 |
| 15.38 | 0.000 | 0.001 | 0.003 | 0.004 | 0.006 | 0.006 |
| 15.62 | 0.000 | 0.001 | 0.003 | 0.004 | 0.006 | 0.006 |
| 15.88 | 0.000 | 0.001 | 0.003 | 0.004 | 0.006 | 0.006 |
| 16.12 | 0.000 | 0.002 | 0.004 | 0.005 | 0.006 | 0.006 |
| 16.38 | 0.002 | 0.003 | 0.005 | 0.005 | 0.006 | 0.006 |
| 16.62 | 0.005 | 0.004 | 0.005 | 0.005 | 0.005 | 0.005 |
| 16.88 | 0.003 | 0.003 | 0.004 | 0.004 | 0.004 | 0.004 |
| 17.12 | 0.002 | 0.002 | 0.003 | 0.003 | 0.004 | 0.004 |
| 17.38 | 0.000 | 0.002 | 0.002 | 0.003 | 0.003 | 0.003 |
| 17.62 | 0.000 | 0.001 | 0.002 | 0.002 | 0.003 | 0.003 |
| 17.88 | 0.000 | 0.001 | 0.002 | 0.002 | 0.002 | 0.002 |
| 18.12 | 0.000 | 0.001 | 0.002 | 0.002 | 0.002 | 0.002 |
| 18.38 | 0.000 | 0.001 | 0.001 | 0.001 | 0.002 | 0.002 |
| 18.62 | 0.000 | 0.001 | 0.001 | 0.001 | 0.002 | 0.002 |
| 18.88 | 0.000 | 0.001 | 0.001 | 0.001 | 0.001 | 0.002 |
| 19.12 | 0.000 | 0.000 | 0.001 | 0.001 | 0.001 | 0.001 |
| 19.38 | 0.000 | 0.000 | 0.001 | 0.001 | 0.001 | 0.001 |
| 19.62 | 0.000 | 0.000 | 0.001 | 0.001 | 0.001 | 0.001 |

The spectrum of V in 1/THz, smoothed by a Gaussian of σ = 0.15 THz, up to 19.6 THz and without the empty rows:

| THz | Harmonic | 300 K | 600 K | 900 K | 1225 K | 1525 K |
| --- | --- | --- | --- | --- | --- | --- |
| 0.12 | 0.005 | 0.000 | 0.000 | 0.000 | 0.000 | 0.001 |
| 0.38 | 0.001 | 0.000 | 0.001 | 0.002 | 0.003 | 0.005 |
| 0.62 | 0.004 | 0.003 | 0.007 | 0.009 | 0.010 | 0.015 |
| 0.88 | 0.011 | 0.010 | 0.014 | 0.015 | 0.020 | 0.023 |
| 1.12 | 0.020 | 0.022 | 0.021 | 0.020 | 0.027 | 0.029 |
| 1.38 | 0.030 | 0.027 | 0.022 | 0.026 | 0.030 | 0.037 |
| 1.62 | 0.025 | 0.042 | 0.023 | 0.036 | 0.036 | 0.046 |
| 1.88 | 0.045 | 0.056 | 0.029 | 0.040 | 0.043 | 0.056 |
| 2.12 | 0.032 | 0.044 | 0.040 | 0.047 | 0.055 | 0.071 |
| 2.38 | 0.041 | 0.039 | 0.054 | 0.063 | 0.073 | 0.094 |
| 2.62 | 0.066 | 0.053 | 0.067 | 0.083 | 0.096 | 0.127 |
| 2.88 | 0.075 | 0.084 | 0.097 | 0.114 | 0.124 | 0.152 |
| 3.12 | 0.113 | 0.117 | 0.127 | 0.135 | 0.143 | 0.158 |
| 3.38 | 0.121 | 0.124 | 0.136 | 0.139 | 0.150 | 0.169 |
| 3.62 | 0.116 | 0.124 | 0.139 | 0.156 | 0.178 | 0.194 |
| 3.88 | 0.116 | 0.143 | 0.166 | 0.198 | 0.211 | 0.198 |
| 4.12 | 0.169 | 0.159 | 0.189 | 0.201 | 0.198 | 0.183 |
| 4.38 | 0.168 | 0.147 | 0.176 | 0.165 | 0.178 | 0.177 |
| 4.62 | 0.125 | 0.139 | 0.155 | 0.154 | 0.178 | 0.170 |
| 4.88 | 0.138 | 0.151 | 0.158 | 0.165 | 0.164 | 0.149 |
| 5.12 | 0.160 | 0.177 | 0.171 | 0.158 | 0.131 | 0.124 |
| 5.38 | 0.182 | 0.178 | 0.144 | 0.120 | 0.100 | 0.104 |
| 5.62 | 0.146 | 0.121 | 0.089 | 0.081 | 0.085 | 0.096 |
| 5.88 | 0.071 | 0.061 | 0.060 | 0.068 | 0.083 | 0.099 |
| 6.12 | 0.028 | 0.039 | 0.062 | 0.075 | 0.091 | 0.106 |
| 6.38 | 0.022 | 0.042 | 0.077 | 0.091 | 0.118 | 0.117 |
| 6.62 | 0.033 | 0.060 | 0.096 | 0.114 | 0.158 | 0.133 |
| 6.88 | 0.051 | 0.093 | 0.129 | 0.152 | 0.179 | 0.141 |
| 7.12 | 0.106 | 0.128 | 0.181 | 0.199 | 0.160 | 0.121 |
| 7.38 | 0.147 | 0.167 | 0.232 | 0.201 | 0.123 | 0.096 |
| 7.62 | 0.159 | 0.241 | 0.217 | 0.156 | 0.098 | 0.082 |
| 7.88 | 0.251 | 0.258 | 0.151 | 0.112 | 0.086 | 0.074 |
| 8.12 | 0.326 | 0.181 | 0.105 | 0.085 | 0.079 | 0.067 |
| 8.38 | 0.171 | 0.114 | 0.089 | 0.068 | 0.070 | 0.063 |
| 8.62 | 0.099 | 0.089 | 0.084 | 0.060 | 0.061 | 0.057 |
| 8.88 | 0.091 | 0.080 | 0.072 | 0.060 | 0.052 | 0.049 |
| 9.12 | 0.081 | 0.078 | 0.061 | 0.059 | 0.043 | 0.043 |
| 9.38 | 0.080 | 0.076 | 0.055 | 0.051 | 0.038 | 0.038 |
| 9.62 | 0.077 | 0.069 | 0.045 | 0.040 | 0.034 | 0.033 |
| 9.88 | 0.076 | 0.054 | 0.033 | 0.032 | 0.029 | 0.030 |
| 10.12 | 0.059 | 0.036 | 0.026 | 0.027 | 0.025 | 0.027 |
| 10.38 | 0.028 | 0.026 | 0.022 | 0.025 | 0.023 | 0.023 |
| 10.62 | 0.022 | 0.023 | 0.021 | 0.022 | 0.020 | 0.019 |
| 10.88 | 0.024 | 0.018 | 0.018 | 0.019 | 0.017 | 0.018 |
| 11.12 | 0.020 | 0.013 | 0.014 | 0.016 | 0.015 | 0.017 |
| 11.38 | 0.010 | 0.010 | 0.011 | 0.013 | 0.014 | 0.015 |
| 11.62 | 0.011 | 0.008 | 0.010 | 0.011 | 0.013 | 0.013 |
| 11.88 | 0.005 | 0.006 | 0.009 | 0.011 | 0.012 | 0.012 |
| 12.12 | 0.001 | 0.006 | 0.009 | 0.010 | 0.012 | 0.012 |
| 12.38 | 0.005 | 0.007 | 0.008 | 0.009 | 0.011 | 0.011 |
| 12.62 | 0.009 | 0.006 | 0.007 | 0.009 | 0.011 | 0.011 |
| 12.88 | 0.007 | 0.004 | 0.007 | 0.009 | 0.010 | 0.010 |
| 13.12 | 0.002 | 0.004 | 0.008 | 0.009 | 0.009 | 0.009 |
| 13.38 | 0.001 | 0.005 | 0.007 | 0.008 | 0.008 | 0.007 |
| 13.62 | 0.004 | 0.005 | 0.007 | 0.007 | 0.007 | 0.006 |
| 13.88 | 0.002 | 0.005 | 0.006 | 0.006 | 0.006 | 0.006 |
| 14.12 | 0.003 | 0.004 | 0.005 | 0.005 | 0.005 | 0.005 |
| 14.38 | 0.002 | 0.003 | 0.004 | 0.004 | 0.004 | 0.005 |
| 14.62 | 0.000 | 0.002 | 0.003 | 0.003 | 0.004 | 0.004 |
| 14.88 | 0.000 | 0.002 | 0.003 | 0.003 | 0.003 | 0.003 |
| 15.12 | 0.000 | 0.002 | 0.002 | 0.002 | 0.003 | 0.003 |
| 15.38 | 0.000 | 0.001 | 0.002 | 0.002 | 0.002 | 0.003 |
| 15.62 | 0.000 | 0.001 | 0.001 | 0.002 | 0.002 | 0.003 |
| 15.88 | 0.000 | 0.001 | 0.001 | 0.001 | 0.002 | 0.002 |
| 16.12 | 0.000 | 0.001 | 0.001 | 0.001 | 0.002 | 0.002 |
| 16.38 | 0.000 | 0.001 | 0.001 | 0.001 | 0.001 | 0.002 |
| 16.62 | 0.000 | 0.000 | 0.001 | 0.001 | 0.001 | 0.002 |
| 16.88 | 0.000 | 0.000 | 0.001 | 0.001 | 0.001 | 0.002 |
| 17.12 | 0.000 | 0.000 | 0.000 | 0.001 | 0.001 | 0.001 |
| 17.38 | 0.000 | 0.000 | 0.000 | 0.001 | 0.001 | 0.001 |
| 17.62 | 0.000 | 0.000 | 0.000 | 0.001 | 0.001 | 0.001 |
| 17.88 | 0.000 | 0.000 | 0.000 | 0.001 | 0.001 | 0.001 |
| 18.12 | 0.000 | 0.000 | 0.000 | 0.000 | 0.001 | 0.001 |
| 18.38 | 0.000 | 0.000 | 0.000 | 0.000 | 0.001 | 0.001 |
| 18.62 | 0.000 | 0.000 | 0.000 | 0.000 | 0.001 | 0.001 |
| 18.88 | 0.000 | 0.000 | 0.000 | 0.000 | 0.001 | 0.001 |
| 19.12 | 0.000 | 0.000 | 0.000 | 0.000 | 0.000 | 0.001 |
| 19.38 | 0.000 | 0.000 | 0.000 | 0.000 | 0.000 | 0.001 |
| 19.62 | 0.000 | 0.000 | 0.000 | 0.000 | 0.000 | 0.001 |

The spectrum of Nb in 1/THz, smoothed by a Gaussian of σ = 0.15 THz, up to 19.6 THz and without the empty rows:

| THz | Harmonic | 300 K | 600 K | 900 K | 1225 K | 1525 K |
| --- | --- | --- | --- | --- | --- | --- |
| 0.12 | 0.010 | 0.000 | 0.000 | 0.000 | 0.000 | 0.001 |
| 0.38 | 0.001 | 0.001 | 0.002 | 0.003 | 0.003 | 0.006 |
| 0.62 | 0.004 | 0.006 | 0.011 | 0.013 | 0.012 | 0.023 |
| 0.88 | 0.017 | 0.025 | 0.028 | 0.025 | 0.031 | 0.042 |
| 1.12 | 0.043 | 0.047 | 0.040 | 0.035 | 0.049 | 0.052 |
| 1.38 | 0.054 | 0.050 | 0.041 | 0.042 | 0.054 | 0.063 |
| 1.62 | 0.042 | 0.061 | 0.042 | 0.053 | 0.057 | 0.075 |
| 1.88 | 0.067 | 0.076 | 0.056 | 0.065 | 0.064 | 0.085 |
| 2.12 | 0.060 | 0.061 | 0.072 | 0.073 | 0.074 | 0.092 |
| 2.38 | 0.066 | 0.052 | 0.078 | 0.077 | 0.089 | 0.101 |
| 2.62 | 0.074 | 0.071 | 0.087 | 0.083 | 0.110 | 0.124 |
| 2.88 | 0.087 | 0.100 | 0.109 | 0.104 | 0.128 | 0.142 |
| 3.12 | 0.109 | 0.123 | 0.124 | 0.120 | 0.146 | 0.150 |
| 3.38 | 0.127 | 0.133 | 0.126 | 0.127 | 0.159 | 0.167 |
| 3.62 | 0.131 | 0.135 | 0.134 | 0.154 | 0.188 | 0.194 |
| 3.88 | 0.133 | 0.158 | 0.180 | 0.203 | 0.220 | 0.203 |
| 4.12 | 0.190 | 0.194 | 0.237 | 0.229 | 0.210 | 0.180 |
| 4.38 | 0.222 | 0.211 | 0.232 | 0.194 | 0.175 | 0.140 |
| 4.62 | 0.204 | 0.179 | 0.170 | 0.146 | 0.143 | 0.112 |
| 4.88 | 0.130 | 0.125 | 0.120 | 0.121 | 0.112 | 0.091 |
| 5.12 | 0.096 | 0.108 | 0.107 | 0.099 | 0.081 | 0.067 |
| 5.38 | 0.108 | 0.101 | 0.086 | 0.069 | 0.054 | 0.049 |
| 5.62 | 0.076 | 0.064 | 0.049 | 0.041 | 0.039 | 0.038 |
| 5.88 | 0.034 | 0.030 | 0.027 | 0.027 | 0.032 | 0.034 |
| 6.12 | 0.016 | 0.017 | 0.022 | 0.022 | 0.029 | 0.036 |
| 6.38 | 0.012 | 0.016 | 0.022 | 0.021 | 0.031 | 0.041 |
| 6.62 | 0.016 | 0.018 | 0.022 | 0.026 | 0.039 | 0.045 |
| 6.88 | 0.016 | 0.018 | 0.028 | 0.034 | 0.050 | 0.049 |
| 7.12 | 0.017 | 0.023 | 0.037 | 0.045 | 0.060 | 0.054 |
| 7.38 | 0.026 | 0.030 | 0.048 | 0.062 | 0.060 | 0.059 |
| 7.62 | 0.033 | 0.048 | 0.069 | 0.071 | 0.055 | 0.064 |
| 7.88 | 0.044 | 0.079 | 0.078 | 0.059 | 0.057 | 0.075 |
| 8.12 | 0.088 | 0.082 | 0.059 | 0.047 | 0.064 | 0.094 |
| 8.38 | 0.074 | 0.053 | 0.045 | 0.053 | 0.078 | 0.119 |
| 8.62 | 0.028 | 0.040 | 0.050 | 0.078 | 0.103 | 0.139 |
| 8.88 | 0.040 | 0.046 | 0.067 | 0.118 | 0.130 | 0.149 |
| 9.12 | 0.046 | 0.062 | 0.107 | 0.160 | 0.160 | 0.146 |
| 9.38 | 0.060 | 0.101 | 0.159 | 0.194 | 0.176 | 0.125 |
| 9.62 | 0.116 | 0.161 | 0.207 | 0.214 | 0.148 | 0.096 |
| 9.88 | 0.198 | 0.227 | 0.218 | 0.175 | 0.100 | 0.076 |
| 10.12 | 0.249 | 0.257 | 0.156 | 0.107 | 0.070 | 0.064 |
| 10.38 | 0.330 | 0.179 | 0.091 | 0.070 | 0.060 | 0.055 |
| 10.62 | 0.128 | 0.087 | 0.063 | 0.060 | 0.056 | 0.043 |
| 10.88 | 0.065 | 0.058 | 0.053 | 0.060 | 0.044 | 0.031 |
| 11.12 | 0.077 | 0.050 | 0.059 | 0.050 | 0.030 | 0.023 |
| 11.38 | 0.046 | 0.065 | 0.054 | 0.031 | 0.020 | 0.018 |
| 11.62 | 0.057 | 0.071 | 0.031 | 0.018 | 0.015 | 0.015 |
| 11.88 | 0.081 | 0.039 | 0.014 | 0.012 | 0.012 | 0.013 |
| 12.12 | 0.022 | 0.011 | 0.009 | 0.009 | 0.011 | 0.012 |
| 12.38 | 0.001 | 0.005 | 0.007 | 0.007 | 0.010 | 0.010 |
| 12.62 | 0.002 | 0.004 | 0.005 | 0.006 | 0.009 | 0.009 |
| 12.88 | 0.002 | 0.003 | 0.005 | 0.006 | 0.007 | 0.008 |
| 13.12 | 0.001 | 0.003 | 0.004 | 0.006 | 0.006 | 0.007 |
| 13.38 | 0.001 | 0.002 | 0.004 | 0.005 | 0.006 | 0.006 |
| 13.62 | 0.001 | 0.002 | 0.003 | 0.004 | 0.005 | 0.006 |
| 13.88 | 0.001 | 0.002 | 0.003 | 0.004 | 0.005 | 0.005 |
| 14.12 | 0.001 | 0.002 | 0.002 | 0.004 | 0.004 | 0.005 |
| 14.38 | 0.000 | 0.001 | 0.002 | 0.003 | 0.004 | 0.004 |
| 14.62 | 0.000 | 0.001 | 0.002 | 0.003 | 0.003 | 0.004 |
| 14.88 | 0.000 | 0.001 | 0.002 | 0.003 | 0.003 | 0.004 |
| 15.12 | 0.000 | 0.001 | 0.002 | 0.002 | 0.003 | 0.004 |
| 15.38 | 0.000 | 0.001 | 0.002 | 0.002 | 0.003 | 0.004 |
| 15.62 | 0.000 | 0.001 | 0.002 | 0.002 | 0.003 | 0.004 |
| 15.88 | 0.000 | 0.001 | 0.001 | 0.002 | 0.003 | 0.004 |
| 16.12 | 0.000 | 0.001 | 0.002 | 0.003 | 0.004 | 0.004 |
| 16.38 | 0.000 | 0.001 | 0.003 | 0.003 | 0.004 | 0.004 |
| 16.62 | 0.003 | 0.002 | 0.003 | 0.004 | 0.004 | 0.004 |
| 16.88 | 0.004 | 0.003 | 0.003 | 0.004 | 0.003 | 0.003 |
| 17.12 | 0.004 | 0.003 | 0.002 | 0.003 | 0.003 | 0.003 |
| 17.38 | 0.001 | 0.001 | 0.001 | 0.002 | 0.002 | 0.002 |
| 17.62 | 0.000 | 0.001 | 0.001 | 0.002 | 0.002 | 0.002 |
| 17.88 | 0.000 | 0.001 | 0.001 | 0.002 | 0.001 | 0.002 |
| 18.12 | 0.000 | 0.001 | 0.001 | 0.001 | 0.001 | 0.002 |
| 18.38 | 0.000 | 0.000 | 0.001 | 0.001 | 0.001 | 0.001 |
| 18.62 | 0.000 | 0.000 | 0.001 | 0.001 | 0.001 | 0.001 |
| 18.88 | 0.000 | 0.000 | 0.001 | 0.001 | 0.001 | 0.001 |
| 19.12 | 0.000 | 0.000 | 0.001 | 0.001 | 0.001 | 0.001 |
| 19.38 | 0.000 | 0.000 | 0.000 | 0.001 | 0.001 | 0.001 |
| 19.62 | 0.000 | 0.000 | 0.000 | 0.001 | 0.001 | 0.001 |

The spectrum of Ta in 1/THz, smoothed by a Gaussian of σ = 0.15 THz, up to 19.6 THz and without the empty rows:

| THz | Harmonic | 300 K | 600 K | 900 K | 1225 K | 1525 K |
| --- | --- | --- | --- | --- | --- | --- |
| 0.12 | 0.019 | 0.000 | 0.000 | 0.000 | 0.001 | 0.002 |
| 0.38 | 0.001 | 0.001 | 0.004 | 0.006 | 0.005 | 0.014 |
| 0.62 | 0.006 | 0.013 | 0.022 | 0.029 | 0.027 | 0.051 |
| 0.88 | 0.037 | 0.062 | 0.061 | 0.063 | 0.081 | 0.102 |
| 1.12 | 0.103 | 0.126 | 0.101 | 0.095 | 0.128 | 0.135 |
| 1.38 | 0.150 | 0.136 | 0.109 | 0.107 | 0.124 | 0.155 |
| 1.62 | 0.113 | 0.141 | 0.105 | 0.129 | 0.143 | 0.202 |
| 1.88 | 0.148 | 0.205 | 0.187 | 0.207 | 0.217 | 0.248 |
| 2.12 | 0.281 | 0.241 | 0.273 | 0.242 | 0.249 | 0.245 |
| 2.38 | 0.242 | 0.196 | 0.253 | 0.204 | 0.253 | 0.250 |
| 2.62 | 0.210 | 0.197 | 0.255 | 0.222 | 0.295 | 0.286 |
| 2.88 | 0.270 | 0.292 | 0.311 | 0.279 | 0.308 | 0.282 |
| 3.12 | 0.334 | 0.313 | 0.301 | 0.293 | 0.283 | 0.256 |
| 3.38 | 0.246 | 0.251 | 0.257 | 0.286 | 0.265 | 0.248 |
| 3.62 | 0.206 | 0.218 | 0.236 | 0.276 | 0.230 | 0.209 |
| 3.88 | 0.196 | 0.204 | 0.213 | 0.230 | 0.165 | 0.142 |
| 4.12 | 0.178 | 0.170 | 0.156 | 0.147 | 0.103 | 0.091 |
| 4.38 | 0.126 | 0.108 | 0.085 | 0.077 | 0.067 | 0.063 |
| 4.62 | 0.061 | 0.055 | 0.048 | 0.048 | 0.051 | 0.049 |
| 4.88 | 0.031 | 0.036 | 0.036 | 0.042 | 0.041 | 0.041 |
| 5.12 | 0.031 | 0.036 | 0.032 | 0.037 | 0.031 | 0.032 |
| 5.38 | 0.033 | 0.033 | 0.025 | 0.026 | 0.022 | 0.026 |
| 5.62 | 0.021 | 0.020 | 0.016 | 0.017 | 0.018 | 0.024 |
| 5.88 | 0.010 | 0.010 | 0.011 | 0.014 | 0.017 | 0.026 |
| 6.12 | 0.005 | 0.008 | 0.010 | 0.014 | 0.020 | 0.032 |
| 6.38 | 0.006 | 0.008 | 0.010 | 0.018 | 0.028 | 0.040 |
| 6.62 | 0.006 | 0.009 | 0.016 | 0.030 | 0.041 | 0.049 |
| 6.88 | 0.007 | 0.015 | 0.033 | 0.052 | 0.054 | 0.056 |
| 7.12 | 0.016 | 0.032 | 0.060 | 0.074 | 0.065 | 0.059 |
| 7.38 | 0.035 | 0.073 | 0.074 | 0.076 | 0.068 | 0.062 |
| 7.62 | 0.100 | 0.101 | 0.065 | 0.067 | 0.070 | 0.060 |
| 7.88 | 0.101 | 0.077 | 0.062 | 0.068 | 0.074 | 0.054 |
| 8.12 | 0.056 | 0.062 | 0.080 | 0.077 | 0.070 | 0.050 |
| 8.38 | 0.058 | 0.084 | 0.089 | 0.073 | 0.056 | 0.045 |
| 8.62 | 0.102 | 0.085 | 0.072 | 0.059 | 0.044 | 0.038 |
| 8.88 | 0.089 | 0.066 | 0.056 | 0.045 | 0.039 | 0.034 |
| 9.12 | 0.070 | 0.059 | 0.045 | 0.037 | 0.034 | 0.032 |
| 9.38 | 0.060 | 0.048 | 0.037 | 0.035 | 0.030 | 0.029 |
| 9.62 | 0.040 | 0.035 | 0.032 | 0.032 | 0.026 | 0.024 |
| 9.88 | 0.037 | 0.029 | 0.026 | 0.026 | 0.023 | 0.020 |
| 10.12 | 0.028 | 0.025 | 0.020 | 0.022 | 0.019 | 0.016 |
| 10.38 | 0.023 | 0.022 | 0.017 | 0.020 | 0.015 | 0.013 |
| 10.62 | 0.017 | 0.020 | 0.017 | 0.016 | 0.012 | 0.011 |
| 10.88 | 0.016 | 0.019 | 0.014 | 0.012 | 0.010 | 0.009 |
| 11.12 | 0.022 | 0.014 | 0.010 | 0.008 | 0.008 | 0.008 |
| 11.38 | 0.018 | 0.008 | 0.006 | 0.006 | 0.006 | 0.007 |
| 11.62 | 0.008 | 0.005 | 0.004 | 0.004 | 0.005 | 0.006 |
| 11.88 | 0.002 | 0.002 | 0.003 | 0.004 | 0.004 | 0.005 |
| 12.12 | 0.000 | 0.001 | 0.002 | 0.003 | 0.004 | 0.004 |
| 12.38 | 0.000 | 0.001 | 0.002 | 0.003 | 0.003 | 0.004 |
| 12.62 | 0.001 | 0.001 | 0.002 | 0.002 | 0.003 | 0.004 |
| 12.88 | 0.000 | 0.001 | 0.002 | 0.002 | 0.003 | 0.003 |
| 13.12 | 0.000 | 0.001 | 0.001 | 0.002 | 0.002 | 0.003 |
| 13.38 | 0.000 | 0.001 | 0.001 | 0.002 | 0.002 | 0.003 |
| 13.62 | 0.000 | 0.001 | 0.001 | 0.002 | 0.002 | 0.002 |
| 13.88 | 0.000 | 0.000 | 0.001 | 0.002 | 0.002 | 0.002 |
| 14.12 | 0.000 | 0.000 | 0.001 | 0.002 | 0.002 | 0.002 |
| 14.38 | 0.000 | 0.000 | 0.001 | 0.001 | 0.002 | 0.002 |
| 14.62 | 0.000 | 0.000 | 0.001 | 0.001 | 0.002 | 0.002 |
| 14.88 | 0.000 | 0.000 | 0.001 | 0.001 | 0.001 | 0.002 |
| 15.12 | 0.000 | 0.000 | 0.001 | 0.001 | 0.001 | 0.002 |
| 15.38 | 0.000 | 0.000 | 0.001 | 0.001 | 0.002 | 0.002 |
| 15.62 | 0.000 | 0.000 | 0.001 | 0.001 | 0.002 | 0.002 |
| 15.88 | 0.000 | 0.000 | 0.001 | 0.002 | 0.003 | 0.003 |
| 16.12 | 0.000 | 0.001 | 0.002 | 0.003 | 0.003 | 0.002 |
| 16.38 | 0.001 | 0.003 | 0.003 | 0.003 | 0.002 | 0.002 |
| 16.62 | 0.004 | 0.003 | 0.003 | 0.002 | 0.001 | 0.001 |
| 16.88 | 0.003 | 0.002 | 0.001 | 0.001 | 0.001 | 0.001 |
| 17.12 | 0.000 | 0.001 | 0.001 | 0.001 | 0.001 | 0.001 |
| 17.38 | 0.000 | 0.000 | 0.000 | 0.000 | 0.001 | 0.001 |
| 17.62 | 0.000 | 0.000 | 0.000 | 0.000 | 0.001 | 0.001 |
| 17.88 | 0.000 | 0.000 | 0.000 | 0.000 | 0.000 | 0.001 |

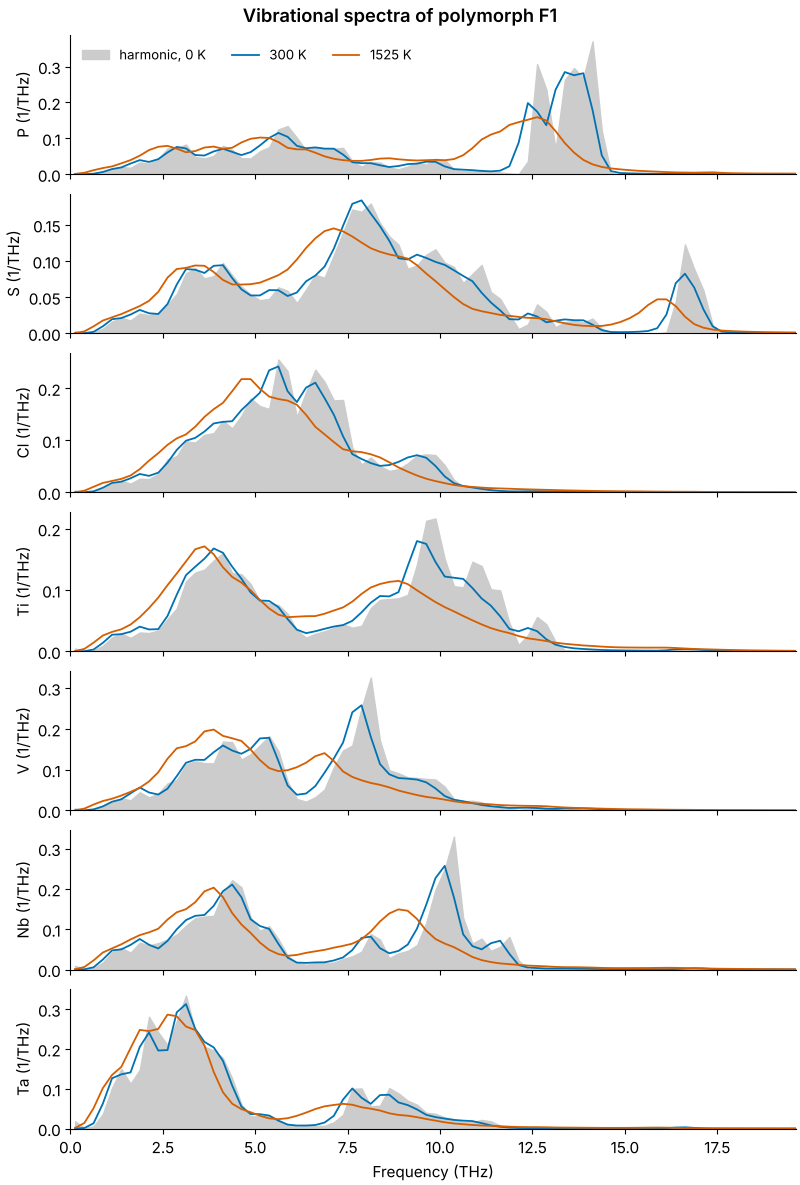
Each element's vibrational spectrum in polymorph F1, from its velocities at 300 and 1525 K, over the harmonic spectrum of the same box at 0 K (grey). Each curve has an area of 1.

Each element's mean frequency is the first moment of its spectrum before smoothing, from 0.2 THz to a quarter above the highest harmonic mode. Broad tails count in it, so it can rise while the peaks fall. The table has it in THz, with the error from the scatter between parts of the run, and its change from the harmonic one.

| Element | Harmonic | 300 K | 600 K | 900 K | 1225 K | 1525 K |
| --- | --- | --- | --- | --- | --- | --- |
| P | 9.51 | 9.38 ± 0.12 (−1.3%) | 9.14 ± 0.10 (−3.8%) | 8.98 ± 0.04 (−5.5%) | 8.76 ± 0.15 (−7.9%) | 8.44 ± 0.08 (−11.2%) |
| S | 8.28 | 8.07 ± 0.04 (−2.6%) | 8.00 ± 0.04 (−3.4%) | 7.87 ± 0.03 (−5.0%) | 7.73 ± 0.06 (−6.7%) | 7.53 ± 0.04 (−9.0%) |
| Cl | 5.94 | 5.83 ± 0.01 (−1.8%) | 5.79 ± 0.03 (−2.6%) | 5.68 ± 0.02 (−4.4%) | 5.59 ± 0.01 (−5.9%) | 5.50 ± 0.03 (−7.4%) |
| Ti | 7.40 | 7.15 ± 0.02 (−3.4%) | 7.02 ± 0.03 (−5.1%) | 6.88 ± 0.01 (−7.0%) | 6.70 ± 0.03 (−9.5%) | 6.52 ± 0.02 (−11.9%) |
| V | 6.29 | 6.16 ± 0.04 (−1.9%) | 6.02 ± 0.02 (−4.2%) | 5.86 ± 0.06 (−6.8%) | 5.69 ± 0.04 (−9.5%) | 5.51 ± 0.03 (−12.4%) |
| Nb | 6.69 | 6.57 ± 0.05 (−1.7%) | 6.40 ± 0.05 (−4.4%) | 6.41 ± 0.07 (−4.2%) | 6.09 ± 0.11 (−9.0%) | 5.93 ± 0.03 (−11.3%) |
| Ta | 4.29 | 4.25 ± 0.04 (−1.1%) | 4.18 ± 0.05 (−2.7%) | 4.21 ± 0.03 (−1.9%) | 4.04 ± 0.07 (−5.9%) | 3.88 ± 0.02 (−9.6%) |

In the runs beside the melt the potential warned, for 3% of the configurations, that its answers are less reliable.

## Surface energies, cleavage and equilibrium shape of TaTi₄NbVPS₁₆Cl₄, polymorph F1

### Set-up

The slabs are cut from F1-1, the ordering of polymorph F1 that stands for the most weight at 300 K, 92%. Some spins start up and the others down, as in the crystal's lowest order. No other order or filling of the orbitals was tried in the slabs. U is 2 eV on V, as calculated for this crystal. The crystal's cell and atoms were relaxed without U, and are kept. Miller indices refer to the conventional Cm cell with a = 17.882, b = 13.609 and c = 10.273 Å, α = 90.0°, β = 116.7° and γ = 90.0°.

A face's energy γ is what it costs to make a unit of its area, found from a slab with two faces: γ = (E_slab − N e_crystal)/2A, where the slab has N atoms and A is the area of one side. It sets which faces a crystal shows, where it cleaves, and how much small particles or thin films pay for their surface.

The many faces and cuts are ranked first in PET-OMat, an open machine-learned potential trained on PBE and PBE+U, with the D3 dispersion correction added. The faces tried are the lattice's densest planes and those whose planes of atoms lie furthest apart. Each is cut between every two planes of atoms, through a plane whose atoms can be shared between the two sides, and along the path that breaks the weakest bonds, which needn't be flat. Every slab has the crystal's own composition. The lowest cuts are relaxed with their middle held, first in their own symmetry and then after a random shake of 0.1 Å.

### The ranking in PET-OMat

| Face | Spacing of lattice planes (Å) | Widest empty space between planes of atoms (Å) | Faces of its kind, with their opposites |
| --- | --- | --- | --- |
| (110) | 10.36 | 0.61 | 4 |
| (001) | 9.18 | 1.70 | 2 |
| (1 1 −1) | 8.15 | 0.50 | 4 |
| (2 0 −1) | 8.09 | 0.95 | 2 |
| (100) | 7.99 | 1.50 | 2 |
| (010) | 6.80 | 1.65 | 2 |
| (111) | 6.05 | 0.38 | 4 |
| (021) | 5.46 | 0.60 | 4 |
| (3 1 −1) | 5.41 | 0.29 | 4 |
| (2 2 −1) | 5.21 | 0.45 | 4 |
| (4 4 −1) | 2.71 | 1.75 | 4 |
| (1 0 −1) | 5.09 | 1.49 | 2 |

(4 4 −1) gave no usable slab, being too large or rejected as below.

For the cuts that were relaxed the program returned the following, with energies in J/m². Each relaxation has at most 90 steps, and a shake is kept only if it gains over 0.02 J/m² and 4%. A result is rejected if an atom moves over 3 Å, atoms come too close, the slab swells by 2.4 Å or its surface energy falls below −0.03 J/m², which may also drop a real reconstruction. Broken bonds are counted for one surface cell, whose area is given. A bond's cutoff is put in the widest gap among that pair's distances in the crystal, between 1.15 and 1.4 times the shortest, which gives 3.18 Å for Nb–S, 2.70 Å for P–S, 2.58 Å for S–S, 3.16 Å for Ta–S, 2.98 Å for Ti–S, 3.12 Å for V–S, 3.00 Å for Ti–Cl and 3.15 Å for V–Cl.

| Face | Atoms | Area (Å²) | Like sides | Broken bonds | Largest move (Å) | As cut | Relaxed | Shaken |
| --- | --- | --- | --- | --- | --- | --- | --- | --- |
| (2 0 −1) | 112 | 138.0 | no | none | 0.07 | 0.198 | 0.196 | 0.196 |
| (2 0 −1) | 112 | 138.0 | no | 1 Ti–S, 1 S–S, 1 Ta–S | 2.25 | 0.439 | 0.298 | 0.298 |
| (1 0 −1) | 112 | 219.5 | no | 2 Ta–S, 2 Nb–S, 4 Ti–S | 0.24 | 0.376 | 0.300 | 0.300 |
| (001) | 56 | 121.7 | no | 2 Nb–S, 4 Ti–S, 2 Ta–S | 0.78 | 0.564 | 0.425 | 0.425 |
| (1 0 −1) | 112 | 219.5 | no | 6 V–S | 1.10 | 0.530 | 0.434 | 0.434 |
| (001) | 56 | 121.7 | no | 2 P–S, 2 V–S, 2 Nb–S, 2 Ti–S | 0.64 | 0.580 | 0.453 | 0.453 |
| (001) | 56 | 121.7 | no | 2 Ta–S, 4 Ti–S, 2 Ti–Cl | 0.57 | 0.607 | 0.455 | 0.455 |
| (100) | 112 | 139.8 | no | 4 V–Cl, 2 V–S | 0.71 | 0.607 | 0.473 | 0.473 |
| (100) | 112 | 139.8 | no | 6 V–S | 0.96 | 0.635 | 0.479 | 0.479 |
| (001) | 56 | 121.7 | no | 4 Ti–Cl, 2 V–S | 0.98 | 0.696 | 0.513 | 0.513 |
| (001) | 56 | 121.7 | no | 6 V–S | 1.02 | 0.734 | 0.567 | 0.567 |
| (3 1 −1) | 112 | 206.3 | no | 1 Ti–S, 2 Ta–S, 4 Nb–S, 2 V–S, 2 Ti–Cl | 0.66 | 0.717 | 0.572 | 0.572 |
| (1 1 −1) | 112 | 137.0 | no | 3 Ti–Cl, 2 P–S, 2 Ta–S, 6 Ti–S, 1 S–S, 1 Nb–S | 2.52 | 1.182 | 0.592 | 0.592 |
| (1 1 −1) | 112 | 137.0 | no | 2 Ti–Cl, 3 Ti–S, 2 V–S, 4 Nb–S | 2.40 | 0.976 | 0.608 | 0.608 |
| (111) | 112 | 184.6 | no | 9 Ti–S, 2 S–S, 4 Ti–Cl, 3 Ta–S, 1 V–S, 1 V–Cl, 2 P–S | 2.97 | 1.189 | 0.623 | 0.623 |
| (2 2 −1) | 112 | 214.4 | no | 7 Ti–S, 2 P–S, 3 Nb–S, 4 Ti–Cl, 4 Ta–S | 2.02 | 1.002 | 0.638 | 0.638 |
| (1 1 −1) | 112 | 137.0 | no | 2 Ti–Cl, 3 Ti–S, 2 V–S, 4 Nb–S | 2.30 | 0.955 | 0.709 | 0.639 |
| (1 1 −1) | 112 | 137.0 | no | 1 Ti–S, 2 Ta–S, 2 Ti–Cl, 2 V–S, 4 Nb–S | 2.33 | 1.002 | 0.666 | 0.666 |
| (2 2 −1) | 112 | 214.4 | no | 4 Ti–Cl, 10 Ti–S, 2 V–S, 4 Nb–S | 2.40 | 1.083 | 0.699 | 0.699 |
| (111) | 112 | 184.6 | no | 2 S–S, 4 Ti–S, 5 Nb–S, 4 Ti–Cl, 3 Ta–S, 1 V–S, 1 V–Cl, 2 P–S | 1.46 | 1.221 | 0.730 (cut to 15 steps, as more were rejected) | rejected |
| (3 1 −1) | 112 | 206.3 | no | 7 Ti–S, 3 Ta–S, 4 Nb–S, 1 P–S, 2 V–S, 4 Ti–Cl, 1 V–Cl | 2.82 | 1.230 | 0.731 | 0.729 |
| (010) | 112 | 164.1 | no | 9 Ti–S, 3 Nb–S, 2 P–S, 4 Ti–Cl | 2.37 | 1.137 | 0.733 | 0.733 |
| (010) | 112 | 164.1 | yes | 6 Ti–S, 6 Nb–S, 2 P–S, 4 Ti–Cl | 0.92 | 1.124 | 0.739 | 0.739 |
| (2 2 −1) | 112 | 214.4 | no | 4 Ti–Cl, 6 Ti–S, 6 Nb–S, 2 P–S | 1.33 | 0.947 | 0.745 | 0.745 |
| (110) | 56 | 107.8 | no | 5 Ti–S, 2 Ti–Cl, 2 V–S, 2 Ta–S | 1.19 | 1.091 | 0.759 | 0.759 |
| (110) | 56 | 107.8 | no | 1 Ti–S, 4 Nb–S, 2 Ti–Cl, 2 V–S, 2 Ta–S | 1.66 | 1.137 | 0.766 | 0.766 |
| (3 1 −1) | 112 | 206.3 | no | 11 Ti–S, 1 S–S, 4 Ta–S, 2 Ti–Cl, 1 V–Cl, 2 Nb–S, 1 V–S | 2.39 | 1.210 | 0.775 (cut to 40 steps, as more were rejected) | rejected |
| (110) | 56 | 107.8 | no | 2 Ta–S, 6 Ti–S, 2 Ti–Cl, 1 V–S | 2.73 | 1.099 | 0.810 | 0.810 |
| (110) | 112 | 215.6 | no | 14 Ti–S, 2 Ta–S, 2 Ti–Cl, 2 V–S | 1.42 | 1.113 | 0.832 | 0.832 |
| (110) | 56 | 107.8 | no | 7 Ti–S, 1 Ta–S, 1 Ti–Cl, 1 V–S | 1.42 | 1.113 | 0.832 | 0.832 |
| (111) | 112 | 184.6 | no | 2 Ti–Cl, 5 V–S, 6 Ti–S, 4 Nb–S, 1 Ta–S | 2.25 | 1.166 | 0.852 | 0.852 |
| (021) | 112 | 204.3 | no | 4 Ti–Cl, 8 Ti–S, 4 V–S, 6 Nb–S | 2.16 | 1.147 | 0.856 | 0.856 |
| (010) | 112 | 164.1 | no | 2 V–S, 4 Nb–S, 10 Ti–S, 4 Ti–Cl | 2.43 | 1.333 | 0.871 | 0.871 |
| (010) | 112 | 164.1 | yes | 2 V–S, 8 Nb–S, 2 Ti–S, 4 Ta–S, 4 Ti–Cl | 1.64 | 1.421 | 1.065 | 1.065 |
| (021) | 112 | 204.3 | no | 3 P–S, 8 Ta–S, 6 Ti–S, 4 Nb–S, 4 Ti–Cl | 1.10 | 1.519 | 1.077 | 1.077 |
| (021) | 112 | 204.3 | no | 3 Nb–S, 5 Ti–S, 8 Ta–S, 4 Ti–Cl, 2 V–S | 0.94 | 1.464 | 1.118 | 1.118 |

A face's best cut is its lowest, though a tie within 5% goes to one with like sides, and then to the one with fewest atoms. The whole ranking took 9 minutes on a machine with 16 CPU cores.

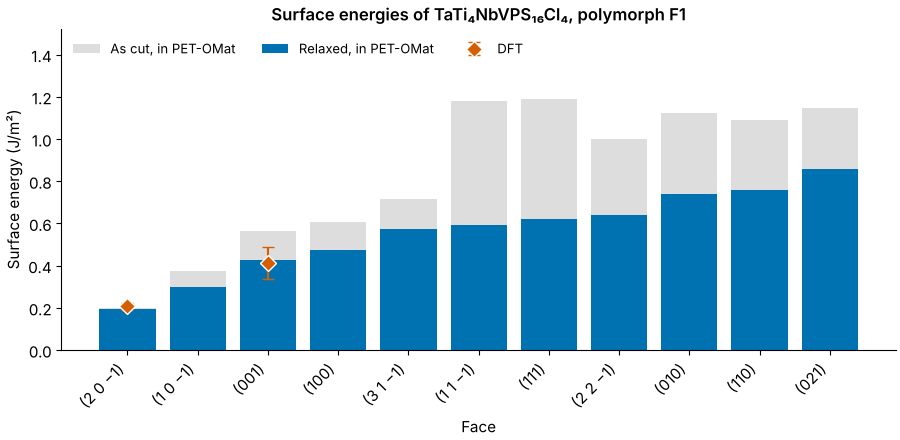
The energy of each face's best cut, before and after relaxing in PET-OMat, and in DFT for the faces that were run there, with their numerical errors where those are larger than the markers.

### The equilibrium shape

By Wulff's construction, the shape of least surface energy for its volume has each face at a distance from the centre in proportion to its γ. A face whose plane lies outside the others' doesn't appear. Where a slab's sides differ, both get their mean energy.

| Face | γ (J/m²) | Share of the area |
| --- | --- | --- |
| (2 0 −1) | 0.196 | 47% |
| (1 0 −1) | 0.300 | 11% |
| (001) | 0.425 | 11% |
| (100) | 0.473 | 5% |
| (3 1 −1) | 0.572 | none |
| (1 1 −1) | 0.592 | 4% |
| (111) | 0.623 | 9% |
| (2 2 −1) | 0.638 | 5% |
| (010) | 0.739 | 7% |
| (110) | 0.759 | 1% |
| (021) | 0.856 | none |

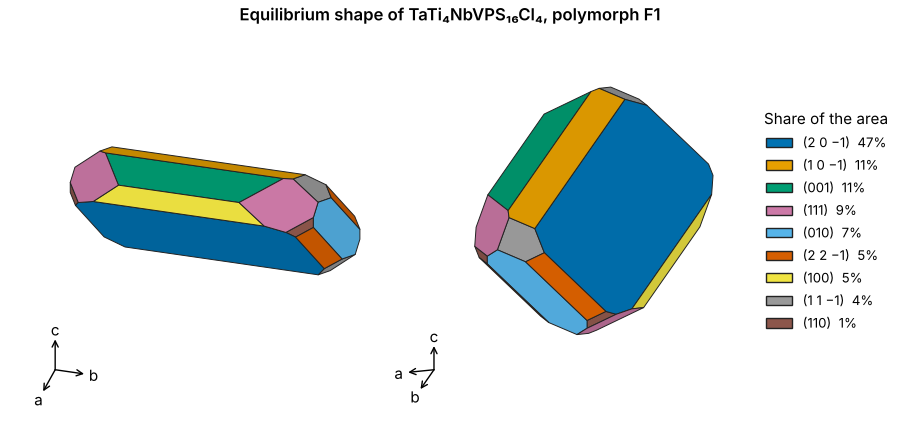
The equilibrium shape by Wulff's construction from PET-OMat's surface energies, seen from two directions. Faces that symmetry makes equal share a colour with their opposites, and the arrows are the cell's edges. It lacks (4 4 −1), which gave no usable slab.

The mean over the area is Σ share × γ = 0.364 J/m², and the faces' spread about it is 53% of that. With the distances in units of γ, the shape has an area of 3.906 and a volume of 0.474, so its shape factor A/V^(2/3) is 6.43, against (36π)^(1/3) = 4.84 for a sphere. The crystal has 19.94 Å³ an atom, so a particle whose volume is that of a cube of side L has a surface energy per atom of 22.72 meV/Å² × 6.43 × 19.94 Å³/L, which is 58 meV for 5 nm, 15 meV for 20 nm and 3 meV for 100 nm.

### Slabs in DFT

The faces (2 0 −1) and (001) are calculated in r²SCAN+rVV10+U, in VASP with a 600 eV cutoff. Each run starts from PET-OMat's slab. After each DFT point, the next geometry is the least of PET-OMat's energy with its slope corrected to DFT's forces, within 0.2 Å.

#### The (2 0 −1) face

The slab has 112 atoms in 2 repeats of the crystal, and as cut is 15.5 Å thick between its outermost atoms, with 14.9 Å of vacuum. Its surface cell is 12.212 by 12.212 Å at 67.7°, with an area of 138.01 Å², and its k-mesh is 2×2×1. The cut breaks no bond of the crystal's first shells. For speed the projectors are applied in real space, here and in the crystal's run. Its two sides differ, so a dipole correction is applied, and the energy is the mean of the two. The 38 atoms nearest the middle are held.

The crystal itself is calculated first, in a cell with the same surface vectors and a 2×2×3 mesh, so that errors of the mesh cancel. VASP printed:

```
  FREE ENERGIE OF THE ION-ELECTRON SYSTEM (eV)
  ---------------------------------------------------
  free  energy   TOTEN  =      -683.18776244 eV

  energy  without entropy=     -683.18775925  energy(sigma->0) =     -683.18776085

 POSITION                                       TOTAL-FORCE (eV/Angst)
 -----------------------------------------------------------------------------------
     15.72895      6.43244      4.15603        -0.007484     -0.002255      0.087309
     11.91504     12.11644      4.15603        -0.004924     -0.006071      0.087309
     16.82261      9.23534      7.61571         0.013633     -0.046056      0.016354
     13.50494      4.94277      6.79010        -0.002746     -0.003646     -0.013444
     11.01736      5.31306      2.99639        -0.000291     -0.087154     -0.000468
     13.99823      5.30732      3.42687        -0.027256     -0.024576     -0.022116
     13.03557      6.68478      0.54499         0.008382     -0.032531      0.014451
     12.02366      3.94227      5.83159        -0.006575     -0.012344      0.005907
      8.60074      5.77102      0.87500        -0.029031     -0.019479      0.026514
     14.58905      7.70504      5.40418         0.050412     -0.169585      0.107226
      6.46818      6.41104      7.57787        -0.029942      0.037102      0.010619
     11.62615      7.80105      6.78853        -0.009220     -0.006186      0.000999
     12.90264      2.48930      2.98015        -0.076032      0.031574     -0.003032
     12.14906      8.15191      3.36559        -0.167081     -0.112110     -0.058238
      2.69757      3.87229      0.47343        -0.034888      0.020238      0.007055
     10.12993      6.79709      5.81835        -0.002318     -0.001555      0.003792
      7.76292      5.20885      4.32104         0.233187      0.156466     -0.059753
     16.49197      4.85920      5.38733        -0.143330      0.088698      0.113725
      8.38455      3.55501      7.57787         0.022982     -0.041772      0.010619
      9.69346     10.62314      6.79010        -0.004415     -0.001159     -0.013444
      7.19479     10.99590      2.98015         0.000394     -0.082326     -0.003032
     10.21780     10.94142      3.42687        -0.033074     -0.015905     -0.022116
      4.60588      1.02827      0.47343         0.005502     -0.039956      0.007055
      8.20610      9.63172      5.83159        -0.013915     -0.001405      0.005907
     16.99633     11.40439      0.87997        -0.034390     -0.023075      0.039596
     10.74849     13.41890      5.38733         0.027742     -0.166257      0.113725
     14.92333     12.06591      7.61571        -0.037450      0.030075      0.016354
     19.94659     13.38399      6.94354        -0.008632     -0.005792      0.006737
      9.09309      8.18087      2.99639        -0.080759      0.032770     -0.000468
      3.77208      2.53103      3.23009        -0.153203     -0.102798     -0.055696
     11.12751      9.52843      0.54499        -0.026926      0.020089      0.014451
     18.47454     12.39625      5.96298        -0.011794     -0.007914     -0.004274
     16.16826     10.84876      4.33736         0.229595      0.154056     -0.067214
     12.66053     10.57919      5.40418        -0.137817      0.110937      0.107226
     10.41528      2.87833      0.93800         0.012984      0.002440     -0.013420
     15.47849      8.41402      1.89552         0.149372     -0.024704     -0.100708
      9.75203      2.44123      4.15375         0.002615     -0.007427      0.008195
      5.27109      5.50445      1.83900         0.022203      0.145809     -0.103858
      6.61185      8.54671      0.93800         0.007180      0.011090     -0.013420
      7.09182      2.79096      1.83900         0.143342     -0.034729     -0.103858
      5.95594      8.09867      4.15375        -0.005881      0.005235      0.008195
     13.65376     11.13346      1.89552         0.033765      0.147588     -0.100708
     12.62391      4.36266      1.34486         0.029400     -0.001918     -0.020148
     12.40647      6.27533      5.01268         0.007879      0.042405      0.001124
      8.88119      4.14489      2.56128         0.075461      0.018398     -0.006680
     15.59471     12.27393      2.57411         0.027143      0.068849     -0.011485
      8.82266     10.02779      1.34486         0.009370      0.027933     -0.020148
     17.26963      9.77775      2.57411         0.074000     -0.000983     -0.011485
     10.51013      9.10151      5.01268         0.042227     -0.008785      0.001124
      7.20230      6.64699      2.56128         0.045631      0.062854     -0.006680
     14.19596      9.52536      3.69709        -0.149255     -0.100149     -0.024266
      5.81151      3.89947      3.63276        -0.161598     -0.108431     -0.030231
     14.39002      3.32558      4.98290         0.033685      0.021187      0.005336
      8.53250     12.05523      4.98290         0.032375      0.023139      0.005336
     10.71995      7.19299      1.40291         0.032196      0.021603      0.022542
      2.29512      1.54001      1.33120         0.027569      0.018498      0.035610
 -----------------------------------------------------------------------------------
    total drift:                               -0.002576     -0.003581     -0.014458
```

Its 56 atoms have −683.1878 eV, or −12.19978 eV each, and its largest force is 0.287 eV/Å. Those leftover forces are taken off the slab's, and the work that they do is added back to its energy, so that only the face moves the atoms.

The slab's point 1:

```
       N       E                     dE             d eps       ncg     rms          rms(c)
DAV:   1    -0.142556160999E+04   -0.14256E+04   -0.13739E+02 12090   0.412E+01    0.822E+01
DAV:   2    -0.146526190183E+04   -0.39700E+02   -0.44511E+02 11385   0.142E+02    0.910E+01
DAV:   3    -0.140691359135E+04    0.58348E+02   -0.30420E+02 12060   0.893E+01    0.682E+01
DAV:   4    -0.138102210091E+04    0.25891E+02   -0.97483E+01 11385   0.433E+01    0.600E+01
DAV:   5    -0.137713265696E+04    0.38894E+01   -0.10822E+01 11790   0.900E+00    0.600E+01
DAV:   6    -0.138194534043E+04   -0.48127E+01   -0.70479E+00 12030   0.713E+00    0.660E+01
DAV:   7    -0.138056432044E+04    0.13810E+01   -0.25138E+00 11760   0.506E+00    0.652E+01
DAV:   8    -0.136893225186E+04    0.11632E+02   -0.49429E+01 11550   0.158E+01    0.602E+01
DAV:   9    -0.129773128694E+04    0.71201E+02   -0.14775E+02 10020   0.280E+01    0.499E+01
DAV:  10    -0.122094182319E+04    0.76789E+02   -0.16451E+02 11895   0.342E+01    0.706E+01
DAV:  11    -0.120988908439E+04    0.11053E+02   -0.50939E+01 12750   0.229E+01    0.538E+01
DAV:  12    -0.124927781400E+04   -0.39389E+02   -0.41707E+01 11805   0.191E+01    0.410E+01
DAV:  13    -0.133171161781E+04   -0.82434E+02   -0.52814E+01 10845   0.207E+01    0.273E+01
DAV:  14    -0.136282823727E+04   -0.31117E+02   -0.84907E+01 11625   0.272E+01    0.165E+01
DAV:  15    -0.136069502651E+04    0.21332E+01   -0.15639E+01 12195   0.112E+01    0.145E+01
DAV:  16    -0.136096829720E+04   -0.27327E+00   -0.20827E+00 12705   0.405E+00    0.132E+01
DAV:  17    -0.136101368216E+04   -0.45385E-01   -0.78049E-01 12525   0.355E+00    0.124E+01
DAV:  18    -0.136142855798E+04   -0.41488E+00   -0.80204E-01 12540   0.317E+00    0.107E+01
DAV:  19    -0.136183270178E+04   -0.40414E+00   -0.64116E+00 12180   0.579E+00    0.868E+00
DAV:  20    -0.136189963262E+04   -0.66931E-01   -0.12987E+00 12525   0.314E+00    0.645E+00
DAV:  21    -0.136236449922E+04   -0.46487E+00   -0.11238E+00 12495   0.288E+00    0.734E+00
DAV:  22    -0.136228293103E+04    0.81568E-01   -0.35515E-01 12600   0.172E+00    0.557E+00
DAV:  23    -0.136240480545E+04   -0.12187E+00   -0.47965E-01 12330   0.185E+00    0.441E+00
DAV:  24    -0.136238155834E+04    0.23247E-01   -0.73694E-02 12390   0.817E-01    0.447E+00
DAV:  25    -0.136242078632E+04   -0.39228E-01   -0.12688E-02 12435   0.352E-01    0.433E+00
DAV:  26    -0.136278082665E+04   -0.36004E+00   -0.61253E-01 11460   0.237E+00    0.354E+00
DAV:  27    -0.136277427461E+04    0.65520E-02   -0.31938E-01 12435   0.178E+00    0.312E+00
DAV:  28    -0.136278051829E+04   -0.62437E-02   -0.97129E-02 12465   0.117E+00    0.249E+00
DAV:  29    -0.136278259388E+04   -0.20756E-02   -0.96351E-02 12285   0.148E+00    0.152E+00
DAV:  30    -0.136279832139E+04   -0.15728E-01   -0.49461E-02 12165   0.659E-01    0.124E+00
DAV:  31    -0.136279493891E+04    0.33825E-02   -0.38298E-02 12180   0.805E-01    0.821E-01
DAV:  32    -0.136279244189E+04    0.24970E-02   -0.29330E-02 12465   0.688E-01    0.555E-01
DAV:  33    -0.136279826691E+04   -0.58250E-02   -0.15443E-02 12255   0.400E-01    0.511E-01
DAV:  34    -0.136279954226E+04   -0.12753E-02   -0.35838E-03 12360   0.218E-01    0.433E-01
DAV:  35    -0.136280002125E+04   -0.47899E-03   -0.53207E-03 12180   0.315E-01    0.461E-01
DAV:  36    -0.136280061511E+04   -0.59386E-03   -0.36053E-03 12375   0.314E-01    0.251E-01
DAV:  37    -0.136280144885E+04   -0.83374E-03   -0.18815E-03 12120   0.119E-01    0.196E-01
DAV:  38    -0.136280167394E+04   -0.22509E-03   -0.69302E-04 10815   0.113E-01    0.149E-01
DAV:  39    -0.136280181406E+04   -0.14012E-03   -0.57930E-04 10920   0.910E-02    0.105E-01
DAV:  40    -0.136280191433E+04   -0.10027E-03   -0.23655E-04  8820   0.650E-02    0.744E-02
DAV:  41    -0.136280201008E+04   -0.95753E-04   -0.10011E-04  6795   0.481E-02    0.609E-02
DAV:  42    -0.136280211559E+04   -0.10550E-03   -0.10722E-04  7125   0.423E-02    0.541E-02
DAV:  43    -0.136280218421E+04   -0.68626E-04   -0.41348E-05  5910   0.387E-02    0.442E-02
DAV:  44    -0.136280228566E+04   -0.10145E-03   -0.86465E-05  6720   0.395E-02    0.316E-02
DAV:  45    -0.136280235266E+04   -0.66999E-04   -0.85035E-05  6855   0.388E-02    0.275E-02
DAV:  46    -0.136280240707E+04   -0.54409E-04   -0.46091E-05  5790   0.365E-02    0.234E-02
DAV:  47    -0.136280253690E+04   -0.12983E-03   -0.14651E-04  7755   0.545E-02    0.270E-02
DAV:  48    -0.136280257848E+04   -0.41576E-04   -0.75702E-05  6480   0.402E-02    0.215E-02
DAV:  49    -0.136280260676E+04   -0.28283E-04   -0.23740E-05  5265   0.288E-02
   1 F= -.13628026E+04 E0= -.13628026E+04  d E =-.200540E-05  mag=     2.0005

  FREE ENERGIE OF THE ION-ELECTRON SYSTEM (eV)
  ---------------------------------------------------
  free  energy   TOTEN  =     -1362.80260676 eV

  energy  without entropy=    -1362.80260476  energy(sigma->0) =    -1362.80260576

 dipolmoment           0.000000      0.000000      0.223619 electrons x Angstroem

 POSITION                                       TOTAL-FORCE (eV/Angst)
 -----------------------------------------------------------------------------------
      8.77849      9.96352     12.11794        -0.026246     -0.017382      0.106291
     12.54769      4.34616     12.11794        -0.026034     -0.017698      0.106291
      9.39527      2.18286     20.17347        -0.064691      0.172300      0.012391
      5.58160      7.86649     20.17347         0.134916     -0.125180      0.012391
      6.43127      6.38231      7.50804         0.073850      0.055260     -0.007954
      8.34397      3.53175      7.50804         0.079131      0.047389     -0.007954
      4.56938      9.21210      7.54609         0.065747      0.059163     -0.009494
     10.25671      0.73608      7.54609         0.079671      0.038411     -0.009494
      7.94333      7.39430      8.43526        -0.035753     -0.010025     -0.103782
      9.85363      4.54731      8.43526        -0.022831     -0.029284     -0.103782
      6.07010     10.20845      8.50425        -0.015826      0.003762     -0.123393
     11.74761      1.74708      8.50425        -0.002518     -0.016071     -0.123393
     13.86649      9.30429      8.86563        -0.066316     -0.044497      0.051048
      5.42163      3.63787      8.86943        -0.073297     -0.049182      0.070247
      5.94215      6.01559     10.97031        -0.021789     -0.000282     -0.032397
      7.81920      3.21816     10.97031        -0.008521     -0.020056     -0.032397
      4.06147      8.83804     10.98990        -0.019373      0.000486     -0.036246
      9.71803      0.40788     10.98990        -0.006894     -0.018111     -0.036246
      9.03570      6.06287     11.20060        -0.157609     -0.105754     -0.080780
      0.56922      0.38194     11.33815        -0.164608     -0.110451     -0.084642
      7.04632      8.83697     11.39325        -0.023292     -0.015509     -0.023010
     10.84858      3.17034     11.39325        -0.023181     -0.015675     -0.023010
     13.02106      8.73702     12.28230         0.210406      0.141180      0.063716
      4.58425      3.07599     12.29862         0.187916      0.126090      0.022043
     11.37697      5.64614     13.34859         0.058881     -0.150214      0.098614
      9.53763      8.38737     13.34859        -0.116681      0.111431      0.098614
      7.63471     11.23321     13.36544         0.076895     -0.160547      0.086616
     13.28901      2.80642     13.36544        -0.119413      0.132017      0.086616
     15.38807     10.32526     13.77961         0.026596      0.017846      0.036356
      5.06932      7.47044     13.79285         0.016493      0.012681      0.052255
      8.83458      1.85895     13.79285         0.017987      0.010454      0.052255
      6.89053      4.62349     13.92424         0.013290      0.008917      0.035377
      0.04214      0.02828     14.74979        -0.009742     -0.006537      0.005214
      6.55059      8.47094     14.75136        -0.007731     -0.001319     -0.010835
     10.32194      2.85038     14.75136        -0.004152     -0.006654     -0.010835
      8.36258      5.61122     14.90480        -0.026088     -0.017505      0.003532
     11.72633      9.93921     15.53914         0.004102     -0.006559      0.008841
     13.64270      7.08318     15.53914        -0.004515      0.006282      0.008841
      5.23860      1.46257     15.57697        -0.005812     -0.010029     -0.000443
      3.33932      4.29314     15.57697        -0.011483     -0.001576     -0.000443
     13.21386     10.92862     16.52383         0.000416     -0.003832     -0.040220
     15.12217      8.08460     16.52383        -0.003388      0.001838     -0.040220
      6.70970      2.44018     16.59539         0.016962     -0.001164     -0.019283
      4.80164      5.28383     16.59539         0.005353      0.016137     -0.019283
      2.27487      1.52642     16.92540        -0.015280     -0.010253     -0.174173
     10.67047      7.15979     16.93037        -0.005800     -0.003892     -0.044784
     11.20305      9.54235     19.02776         0.024484     -0.002042      0.005481
     13.07709      6.74941     19.02776         0.007392      0.023430      0.005481
      4.68968      1.06649     19.04370         0.062113      0.035150      0.041862
      2.76471      3.93534     19.04370         0.056073      0.044152      0.041862
     14.28704      9.58648     19.26363         0.048637      0.032635     -0.108799
      5.82253      3.90687     19.39923        -0.163572     -0.109755     -0.012069
      7.66492      1.05430     19.45360         0.001592     -0.013404      0.046971
      3.88132      6.69313     19.45360        -0.011800      0.006555      0.046971
      1.43459      0.96260     20.36095        -0.219548     -0.147315     -0.031200
      9.84494      6.60587     20.37717         0.195271      0.131025     -0.000409
      4.41973      9.16556     21.40823        -0.009637      0.173581      0.044961
     10.15691      0.61524     21.40823         0.156972     -0.074721      0.044961
      8.26257      3.45574     21.42316         0.122045     -0.231932      0.102998
      6.33007      6.33580     21.42316        -0.168354      0.200859      0.102998
      3.81584      2.56040     21.86621         0.002886      0.001937      0.068272
     10.33920     11.00743     21.88265         0.027396     -0.006687      0.111947
     14.10534      5.39464     21.88265         0.004198      0.027886      0.111947
     12.16179      8.16045     22.03500        -0.060914     -0.040873      0.070703
      5.31855      3.56870     22.82148        -0.024630     -0.016526     -0.005544
      7.20932      0.71281     22.81496        -0.050059     -0.044585     -0.038741
      3.39261      6.40098     22.81496        -0.060234     -0.029420     -0.038741
     13.64794      9.15764     22.97892        -0.011495     -0.007713      0.048110
      3.45782      6.40550      8.92171        -0.029620     -0.019308      0.001521
      7.23821      0.77144      8.92171        -0.029096     -0.020089      0.001521
     10.53558      9.03513      9.78926         0.036803      0.130639     -0.117706
     12.35469      6.32404      9.78926         0.134839     -0.015468     -0.117706
      3.89539      0.64667      9.84148         0.122993     -0.004051     -0.133846
      2.07512      3.35949      9.84148         0.042878      0.115349     -0.133846
      2.79427      5.96579     12.13805        -0.013397     -0.006281     -0.030724
      6.57979      0.32411     12.13805        -0.010891     -0.010016     -0.030724
      8.71907      9.93467     16.98839         0.021790     -0.035579     -0.039278
     12.49847      4.30211     16.98839        -0.024662      0.033651     -0.039278
     11.15772      1.25985     17.88939        -0.140897     -0.206062     -0.102979
      5.39562      9.84729     17.88939        -0.244094     -0.052264     -0.102979
      9.15262      4.16942     17.94592         0.138804     -0.047916     -0.183962
      7.32790      6.88886     17.94592         0.008280      0.146608     -0.183962
      8.04976      9.49402     20.19169         0.058626     -0.071152      0.016250
     11.83698      3.84980     20.19169        -0.043616      0.081223      0.016250
      9.45195      2.25376      9.34699        -0.037294      0.033599     -0.054102
      5.66870      7.89206      9.34699         0.016953     -0.047248     -0.054102
     14.14310      7.66882     10.53782         0.015114      0.031467     -0.010873
     12.45795     10.18025     10.53782         0.034848      0.002057     -0.010873
      4.00537      4.50312     10.54745         0.038971      0.025454     -0.012776
      5.68540      1.99931     10.54745         0.038328      0.026413     -0.012776
      5.45213      9.80349     12.97394         0.029373      0.004553      0.133366
     11.13861      1.32874     12.97394         0.015348      0.025454      0.133366
      6.29804      0.11806     17.39525        -0.034367      0.005685     -0.037409
      2.49679      5.78319     17.39525        -0.007768     -0.033957     -0.037409
      7.18554     11.20041     18.60681         0.287573      0.020695      0.063812
     13.08838      2.40322     18.60681         0.128167      0.258263      0.063812
      9.26714      8.02992     18.61837        -0.004076      0.062500      0.046760
     10.94366      5.53135     18.61837         0.056289     -0.027465      0.046760
      6.08586      2.03119     21.04343         0.002780      0.059388     -0.014303
      4.18668      4.86160     21.04343         0.056009     -0.019942     -0.014303
     11.07249      7.42954     11.59172        -0.170346     -0.114301     -0.034680
      2.61429      1.75417     11.65456        -0.153007     -0.102666     -0.018501
     16.32394     10.95322     19.66834        -0.008069     -0.005414      0.170432
      7.86804      5.27939     19.73298        -0.122846     -0.082429     -0.021483
      7.43568      6.85375     12.94417         0.047122      0.031778      0.134888
      9.16098      4.28247     12.94417         0.047270      0.031558      0.134888
     12.69556     10.38132     21.01590        -0.009451      0.006934      0.103438
     14.41924      7.81247     21.01590         0.002833     -0.011374      0.103438
      7.55413      5.06875      9.33403        -0.043107     -0.028925     -0.024934
     15.97896     10.72174      9.40558        -0.060842     -0.040824      0.010617
     12.81141      8.59634     17.38160        -0.031925     -0.021421     -0.102363
      4.39408      2.94839     17.45331        -0.071183     -0.047763      0.017676
 -----------------------------------------------------------------------------------
    total drift:                                0.015906      0.011054     -0.002599

 magnetization (x)

# of ion       s       p       d       f       tot
--------------------------------------------------
    1        0.000  -0.001   0.000   0.000  -0.001
    2        0.000  -0.001   0.000   0.000  -0.001
    3       -0.001  -0.000   0.000   0.000  -0.001
    4       -0.001  -0.000   0.000   0.000  -0.001
    5        0.000   0.003   0.000   0.000   0.003
    6        0.000   0.003   0.000   0.000   0.003
    7        0.000   0.003   0.000   0.000   0.003
    8        0.000   0.003   0.000   0.000   0.003
    9        0.000   0.002   0.000   0.000   0.002
   10        0.000   0.002   0.000   0.000   0.002
   11        0.000   0.003   0.000   0.000   0.003
   12        0.000   0.003   0.000   0.000   0.003
   13       -0.001  -0.016   0.000   0.000  -0.017
   14        0.001   0.020   0.000   0.000   0.021
   15        0.001   0.003   0.000   0.000   0.003
   16        0.001   0.003   0.000   0.000   0.003
   17       -0.000  -0.005   0.000   0.000  -0.006
   18       -0.000  -0.005   0.000   0.000  -0.006
   19       -0.001  -0.007   0.000   0.000  -0.008
   20        0.001   0.009   0.000   0.000   0.011
   21        0.000   0.002   0.000   0.000   0.003
   22        0.000   0.002   0.000   0.000   0.003
   23       -0.001  -0.015   0.000   0.000  -0.016
   24        0.001   0.018   0.000   0.000   0.019
   25       -0.000  -0.009   0.000   0.000  -0.009
   26       -0.000  -0.009   0.000   0.000  -0.009
   27        0.000   0.011   0.000   0.000   0.011
   28        0.000   0.011   0.000   0.000   0.011
   29        0.000   0.001   0.000   0.000   0.001
   30       -0.000   0.000   0.000   0.000   0.000
   31       -0.000   0.000   0.000   0.000   0.000
   32       -0.001   0.000   0.000   0.000  -0.000
   33       -0.000   0.002   0.000   0.000   0.002
   34        0.000  -0.000   0.000   0.000  -0.000
   35        0.000  -0.000   0.000   0.000  -0.000
   36       -0.000  -0.001   0.000   0.000  -0.001
   37        0.000   0.001   0.000   0.000   0.002
   38        0.000   0.001   0.000   0.000   0.002
   39        0.000   0.002   0.000   0.000   0.002
   40        0.000   0.002   0.000   0.000   0.002
   41        0.000   0.002   0.000   0.000   0.002
   42        0.000   0.002   0.000   0.000   0.002
   43        0.000   0.002   0.000   0.000   0.002
   44        0.000   0.002   0.000   0.000   0.002
   45       -0.001  -0.018   0.000   0.000  -0.019
   46       -0.001  -0.017   0.000   0.000  -0.018
   47       -0.000  -0.005   0.000   0.000  -0.006
   48       -0.000  -0.005   0.000   0.000  -0.006
   49       -0.001  -0.007   0.000   0.000  -0.008
   50       -0.001  -0.007   0.000   0.000  -0.008
   51        0.001   0.007   0.000   0.000   0.007
   52       -0.001  -0.009   0.000   0.000  -0.010
   53        0.000   0.001   0.000   0.000   0.001
   54        0.000   0.001   0.000   0.000   0.001
   55       -0.002  -0.018   0.000   0.000  -0.020
   56       -0.001  -0.018   0.000   0.000  -0.019
   57        0.000   0.008   0.000   0.000   0.008
   58        0.000   0.008   0.000   0.000   0.008
   59       -0.000  -0.009   0.000   0.000  -0.009
   60       -0.000  -0.009   0.000   0.000  -0.009
   61       -0.000   0.001   0.000   0.000   0.000
   62       -0.000  -0.000   0.000   0.000  -0.000
   63       -0.000  -0.000   0.000   0.000  -0.000
   64        0.000  -0.000   0.000   0.000   0.000
   65        0.000  -0.002   0.000   0.000  -0.002
   66        0.000  -0.000   0.000   0.000  -0.000
   67        0.000  -0.000   0.000   0.000  -0.000
   68       -0.000   0.000   0.000   0.000   0.000
   69        0.000   0.002   0.000   0.000   0.002
   70        0.000   0.002   0.000   0.000   0.002
   71       -0.000  -0.008   0.000   0.000  -0.008
   72       -0.000  -0.008   0.000   0.000  -0.008
   73        0.000   0.008   0.000   0.000   0.008
   74        0.000   0.008   0.000   0.000   0.008
   75       -0.000  -0.000   0.000   0.000  -0.000
   76       -0.000  -0.000   0.000   0.000  -0.000
   77        0.000   0.001   0.000   0.000   0.002
   78        0.000   0.001   0.000   0.000   0.002
   79       -0.001  -0.007   0.000   0.000  -0.008
   80       -0.001  -0.007   0.000   0.000  -0.008
   81       -0.000  -0.008   0.000   0.000  -0.008
   82       -0.000  -0.008   0.000   0.000  -0.008
   83       -0.000  -0.005   0.000   0.000  -0.005
   84       -0.000  -0.005   0.000   0.000  -0.005
   85       -0.004  -0.003  -0.291  -0.000  -0.299
   86       -0.004  -0.003  -0.291  -0.000  -0.299
   87        0.008   0.004   0.479   0.000   0.490
   88        0.008   0.004   0.479   0.000   0.490
   89       -0.008  -0.004  -0.503  -0.000  -0.515
   90       -0.008  -0.004  -0.503  -0.000  -0.515
   91       -0.002  -0.001  -0.034  -0.000  -0.037
   92       -0.002  -0.001  -0.034  -0.000  -0.037
   93       -0.003  -0.002  -0.269  -0.000  -0.275
   94       -0.003  -0.002  -0.269  -0.000  -0.275
   95        0.010   0.006   0.632   0.000   0.648
   96        0.010   0.006   0.632   0.000   0.648
   97        0.008   0.004   0.503   0.000   0.516
   98        0.008   0.004   0.503   0.000   0.516
   99        0.001   0.001   0.008   0.000   0.010
  100        0.001   0.001   0.008   0.000   0.010
  101        0.010   0.012   2.183   0.000   2.206
  102       -0.010  -0.012  -2.178  -0.000  -2.201
  103       -0.007  -0.009  -1.430  -0.000  -1.445
  104        0.010   0.012   2.176   0.000   2.199
  105        0.004   0.000   0.008   0.000   0.012
  106        0.004   0.000   0.008   0.000   0.012
  107       -0.001  -0.000  -0.003  -0.000  -0.004
  108       -0.001  -0.000  -0.003  -0.000  -0.004
  109       -0.009  -0.000  -0.064  -0.001  -0.074
  110       -0.009  -0.000  -0.056  -0.001  -0.065
  111       -0.007  -0.000  -0.055  -0.001  -0.062
  112       -0.008  -0.000  -0.057  -0.001  -0.065
--------------------------------------------------
tot         -0.012  -0.072   1.577  -0.002   1.492
```

The whole job in r²SCAN+rVV10+U, with the crystal's run, took 226 minutes on a machine with 60 CPU cores. For each point the relaxation's driver returned the following. Its force is the largest on a free atom, after the crystal's are taken off.

| Point | Energy (eV) | Work added back (eV) | Largest force (eV/Å) | Surface energy (J/m²) | Expected further fall (J/m²) | Electronic cycles |
| --- | --- | --- | --- | --- | --- | --- |
| 1 | −1362.8026 | 0.0018 | 0.546 | 0.2075 | 0.0061 | 49 |

At the lowest point, γ = (E_slab + W − N e_crystal)/2A = (−1362.8026 + (0.0018) − 112 × (−12.19978))/(2 × 138.01) = 0.01295 eV/Å², or 0.207 J/m². PET-OMat gave 0.196. The largest force on a held atom is 0.27 eV/Å. No step was taken in DFT, so this is its energy at PET-OMat's geometry, and a step is expected to gain 0.0061 J/m².

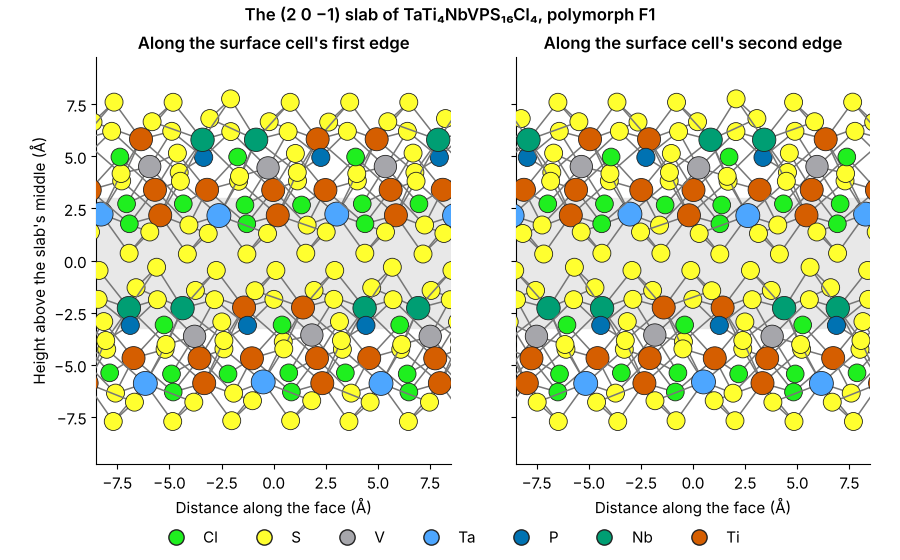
The (2 0 −1) slab as PET-OMat relaxed it, seen edge on from two directions, with vacuum above and below. The grey band spans the atoms that were held where the crystal has them.

To test the thickness, the same cut is relaxed in PET-OMat with more repeats and a deeper skin of free atoms, in the cut's own symmetry. It returned:

| Atoms | Thickness (Å) | Energy (eV) | Crystal's energy per atom (eV) | γ (J/m²) |
| --- | --- | --- | --- | --- |
| 112 | 15.54 | −705.2451 | −6.326915 | 0.1956 |
| 168 | 23.63 | −1059.7564 | −6.326915 | 0.1837 |

Once relaxed it has S outermost. The atom that moved most is S 8, by 0.07 Å. The atoms are numbered in the order of VASP's output. In the table x and y lie in the face and z is the height above the slab's middle, all in Å. The move is from the atom's place in the crystal, and a positive outward move is away from the middle. Neighbours are counted out to the bonds' cutoffs.

| Atom | x | y | z | Move | Outward | Neighbours in the crystal, as cut and relaxed |
| --- | --- | --- | --- | --- | --- | --- |
| P 1 | 8.778 | 9.964 | −3.104 | 0.005 | −0.001 | 3, 3, 3 |
| P 2 | 12.548 | 4.346 | −3.104 | 0.005 | −0.001 | 3, 3, 3 |
| P 3 | 9.395 | 2.183 | 4.952 | 0.034 | −0.033 | 3, 3, 3 |
| P 4 | 5.582 | 7.866 | 4.952 | 0.034 | −0.033 | 3, 3, 3 |
| S 5 | 6.431 | 6.382 | −7.714 | 0.075 | −0.058 | 3, 3, 3 |
| S 6 | 8.344 | 3.532 | −7.714 | 0.075 | −0.058 | 3, 3, 3 |
| S 7 | 4.569 | 9.212 | −7.676 | 0.075 | −0.058 | 3, 3, 3 |
| S 8 | 10.257 | 0.736 | −7.676 | 0.075 | −0.058 | 3, 3, 3 |
| S 9 | 7.943 | 7.394 | −6.787 | 0.014 | −0.001 | 3, 3, 3 |
| S 10 | 9.854 | 4.547 | −6.787 | 0.014 | −0.001 | 3, 3, 3 |
| S 11 | 6.070 | 10.208 | −6.718 | 0.012 | +0.002 | 3, 3, 3 |
| S 12 | 11.748 | 1.747 | −6.718 | 0.012 | +0.002 | 3, 3, 3 |
| S 13 | 13.866 | 9.304 | −6.356 | 0.031 | −0.029 | 3, 3, 3 |
| S 14 | 5.422 | 3.638 | −6.353 | 0.030 | −0.028 | 3, 3, 3 |
| S 15 | 5.942 | 6.016 | −4.252 | 0.030 | −0.029 | 4, 4, 4 |
| S 16 | 7.819 | 3.218 | −4.252 | 0.030 | −0.029 | 4, 4, 4 |
| S 17 | 4.061 | 8.838 | −4.232 | 0.032 | −0.032 | 4, 4, 4 |
| S 18 | 9.718 | 0.408 | −4.232 | 0.032 | −0.032 | 4, 4, 4 |
| S 19 | 9.036 | 6.063 | −4.021 | 0.011 | −0.009 | 4, 4, 4 |
| S 20 | 0.569 | 0.382 | −3.884 | 0.012 | −0.011 | 4, 4, 4 |
| S 21 | 7.046 | 8.837 | −3.829 | 0.006 | −0.005 | 4, 4, 4 |
| S 22 | 10.849 | 3.170 | −3.829 | 0.006 | −0.005 | 4, 4, 4 |
| S 23 | 13.021 | 8.737 | −2.940 | held |  | 3, 3, 3 |
| S 24 | 4.584 | 3.076 | −2.923 | held |  | 3, 3, 3 |
| S 25 | 11.377 | 5.646 | −1.873 | held |  | 3, 3, 3 |
| S 26 | 9.538 | 8.387 | −1.873 | held |  | 3, 3, 3 |
| S 27 | 7.635 | 11.233 | −1.857 | held |  | 3, 3, 3 |
| S 28 | 13.289 | 2.806 | −1.857 | held |  | 3, 3, 3 |
| S 29 | 15.388 | 10.325 | −1.442 | held |  | 3, 3, 3 |
| S 30 | 5.069 | 7.470 | −1.429 | held |  | 3, 3, 3 |
| S 31 | 8.835 | 1.859 | −1.429 | held |  | 3, 3, 3 |
| S 32 | 6.891 | 4.623 | −1.298 | held |  | 3, 3, 3 |
| S 33 | 0.042 | 0.028 | −0.472 | held |  | 3, 3, 3 |
| S 34 | 6.551 | 8.471 | −0.471 | held |  | 3, 3, 3 |
| S 35 | 10.322 | 2.850 | −0.471 | held |  | 3, 3, 3 |
| S 36 | 8.363 | 5.611 | −0.317 | held |  | 3, 3, 3 |
| S 37 | 11.726 | 9.939 | 0.317 | held |  | 3, 3, 3 |
| S 38 | 13.643 | 7.083 | 0.317 | held |  | 3, 3, 3 |
| S 39 | 5.239 | 1.463 | 0.355 | held |  | 3, 3, 3 |
| S 40 | 3.339 | 4.293 | 0.355 | held |  | 3, 3, 3 |
| S 41 | 13.214 | 10.929 | 1.302 | held |  | 3, 3, 3 |
| S 42 | 15.122 | 8.085 | 1.302 | held |  | 3, 3, 3 |
| S 43 | 6.710 | 2.440 | 1.373 | held |  | 3, 3, 3 |
| S 44 | 4.802 | 5.284 | 1.373 | held |  | 3, 3, 3 |
| S 45 | 2.275 | 1.526 | 1.703 | held |  | 3, 3, 3 |
| S 46 | 10.670 | 7.160 | 1.708 | held |  | 3, 3, 3 |
| S 47 | 11.203 | 9.542 | 3.806 | 0.005 | −0.003 | 4, 4, 4 |
| S 48 | 13.077 | 6.749 | 3.806 | 0.005 | −0.003 | 4, 4, 4 |
| S 49 | 4.690 | 1.066 | 3.822 | 0.004 | −0.003 | 4, 4, 4 |
| S 50 | 2.765 | 3.935 | 3.822 | 0.004 | −0.003 | 4, 4, 4 |
| S 51 | 14.287 | 9.586 | 4.042 | 0.017 | −0.017 | 4, 4, 4 |
| S 52 | 5.823 | 3.907 | 4.177 | 0.017 | −0.017 | 4, 4, 4 |
| S 53 | 7.665 | 1.054 | 4.232 | 0.026 | −0.024 | 4, 4, 4 |
| S 54 | 3.881 | 6.693 | 4.232 | 0.026 | −0.024 | 4, 4, 4 |
| S 55 | 1.435 | 0.963 | 5.139 | 0.011 | −0.010 | 3, 3, 3 |
| S 56 | 9.845 | 6.606 | 5.155 | 0.011 | −0.011 | 3, 3, 3 |
| S 57 | 4.420 | 9.166 | 6.186 | 0.031 | −0.029 | 3, 3, 3 |
| S 58 | 10.157 | 0.615 | 6.186 | 0.031 | −0.029 | 3, 3, 3 |
| S 59 | 8.263 | 3.456 | 6.201 | 0.032 | −0.031 | 3, 3, 3 |
| S 60 | 6.330 | 6.336 | 6.201 | 0.032 | −0.031 | 3, 3, 3 |
| S 61 | 3.816 | 2.560 | 6.644 | 0.014 | −0.003 | 3, 3, 3 |
| S 62 | 10.339 | 11.007 | 6.661 | 0.015 | +0.001 | 3, 3, 3 |
| S 63 | 14.105 | 5.395 | 6.661 | 0.015 | +0.001 | 3, 3, 3 |
| S 64 | 12.162 | 8.160 | 6.813 | 0.027 | +0.022 | 3, 3, 3 |
| S 65 | 5.319 | 3.569 | 7.600 | 0.028 | −0.017 | 3, 3, 3 |
| S 66 | 7.209 | 0.713 | 7.593 | 0.042 | −0.026 | 3, 3, 3 |
| S 67 | 3.393 | 6.401 | 7.593 | 0.042 | −0.026 | 3, 3, 3 |
| S 68 | 13.648 | 9.158 | 7.757 | 0.036 | −0.015 | 3, 3, 3 |
| Cl 69 | 3.458 | 6.405 | −6.300 | 0.023 | −0.022 | 3, 3, 3 |
| Cl 70 | 7.238 | 0.771 | −6.300 | 0.023 | −0.022 | 3, 3, 3 |
| Cl 71 | 10.536 | 9.035 | −5.433 | 0.013 | +0.011 | 2, 2, 2 |
| Cl 72 | 12.355 | 6.324 | −5.433 | 0.013 | +0.011 | 2, 2, 2 |
| Cl 73 | 3.895 | 0.647 | −5.380 | 0.016 | +0.015 | 2, 2, 2 |
| Cl 74 | 2.075 | 3.359 | −5.380 | 0.016 | +0.015 | 2, 2, 2 |
| Cl 75 | 2.794 | 5.966 | −3.084 | 0.024 | −0.023 | 2, 2, 2 |
| Cl 76 | 6.580 | 0.324 | −3.084 | 0.024 | −0.023 | 2, 2, 2 |
| Cl 77 | 8.719 | 9.935 | 1.766 | held |  | 3, 3, 3 |
| Cl 78 | 12.498 | 4.302 | 1.766 | held |  | 3, 3, 3 |
| Cl 79 | 11.158 | 1.260 | 2.667 | held |  | 2, 2, 2 |
| Cl 80 | 5.396 | 9.847 | 2.667 | held |  | 2, 2, 2 |
| Cl 81 | 9.153 | 4.169 | 2.724 | held |  | 2, 2, 2 |
| Cl 82 | 7.328 | 6.889 | 2.724 | held |  | 2, 2, 2 |
| Cl 83 | 8.050 | 9.494 | 4.970 | 0.014 | −0.012 | 2, 2, 2 |
| Cl 84 | 11.837 | 3.850 | 4.970 | 0.014 | −0.012 | 2, 2, 2 |
| Ti 85 | 9.452 | 2.254 | −5.875 | 0.041 | −0.041 | 8, 8, 8 |
| Ti 86 | 5.669 | 7.892 | −5.875 | 0.041 | −0.041 | 8, 8, 8 |
| Ti 87 | 14.143 | 7.669 | −4.684 | 0.016 | −0.015 | 6, 6, 6 |
| Ti 88 | 12.458 | 10.180 | −4.684 | 0.016 | −0.015 | 6, 6, 6 |
| Ti 89 | 4.005 | 4.503 | −4.675 | 0.013 | −0.012 | 6, 6, 6 |
| Ti 90 | 5.685 | 1.999 | −4.675 | 0.013 | −0.012 | 6, 6, 6 |
| Ti 91 | 5.452 | 9.803 | −2.248 | held |  | 8, 8, 8 |
| Ti 92 | 11.139 | 1.329 | −2.248 | held |  | 8, 8, 8 |
| Ti 93 | 6.298 | 0.118 | 2.173 | held |  | 8, 8, 8 |
| Ti 94 | 2.497 | 5.783 | 2.173 | held |  | 8, 8, 8 |
| Ti 95 | 7.186 | 11.200 | 3.385 | 0.005 | −0.005 | 6, 6, 6 |
| Ti 96 | 13.088 | 2.403 | 3.385 | 0.005 | −0.005 | 6, 6, 6 |
| Ti 97 | 9.267 | 8.030 | 3.396 | 0.006 | −0.006 | 6, 6, 6 |
| Ti 98 | 10.944 | 5.531 | 3.396 | 0.006 | −0.006 | 6, 6, 6 |
| Ti 99 | 6.086 | 2.031 | 5.821 | 0.020 | −0.020 | 8, 8, 8 |
| Ti 100 | 4.187 | 4.862 | 5.821 | 0.020 | −0.020 | 8, 8, 8 |
| V 101 | 11.072 | 7.430 | −3.630 | 0.004 | +0.002 | 6, 6, 6 |
| V 102 | 2.614 | 1.754 | −3.567 | 0.005 | +0.004 | 6, 6, 6 |
| V 103 | 16.324 | 10.953 | 4.446 | 0.016 | −0.015 | 6, 6, 6 |
| V 104 | 7.868 | 5.279 | 4.511 | 0.015 | −0.015 | 6, 6, 6 |
| Nb 105 | 7.436 | 6.854 | −2.278 | held |  | 8, 8, 8 |
| Nb 106 | 9.161 | 4.282 | −2.278 | held |  | 8, 8, 8 |
| Nb 107 | 12.696 | 10.381 | 5.794 | 0.017 | −0.017 | 8, 8, 8 |
| Nb 108 | 14.419 | 7.812 | 5.794 | 0.017 | −0.017 | 8, 8, 8 |
| Ta 109 | 7.554 | 5.069 | −5.888 | 0.042 | −0.042 | 8, 8, 8 |
| Ta 110 | 15.979 | 10.722 | −5.816 | 0.041 | −0.041 | 8, 8, 8 |
| Ta 111 | 12.811 | 8.596 | 2.160 | held |  | 8, 8, 8 |
| Ta 112 | 4.394 | 2.948 | 2.231 | held |  | 8, 8, 8 |

These are the cut slab's bonds that have an atom within 2 Å of the outermost ones, with the same pairs of atoms after relaxing.

| Bond | Count | Mean and range as cut (Å) | Relaxed (Å) |
| --- | --- | --- | --- |
| Nb–S | 16 | 2.560 (2.50 to 2.63) | 2.557 (2.50 to 2.62) |
| P–S | 4 | 2.127 (2.12 to 2.14) | 2.124 (2.11 to 2.14) |
| S–S | 8 | 2.036 (2.03 to 2.05) | 2.037 (2.02 to 2.05) |
| Ta–S | 16 | 2.536 (2.48 to 2.62) | 2.531 (2.48 to 2.61) |
| Ti–S | 34 | 2.501 (2.36 to 2.67) | 2.497 (2.36 to 2.64) |
| V–S | 4 | 2.523 (2.52 to 2.53) | 2.516 (2.51 to 2.52) |
| Ti–Cl | 6 | 2.610 (2.57 to 2.69) | 2.606 (2.56 to 2.70) |

The surface stress f is the face's pull on the crystal along it. VASP printed these stresses for the slab's lowest point and then for the crystal, where a negative one is tension. x and y are those of the coordinates above, in which the surface cell's edges are (12.212, 0.000) and (4.630, 11.301) Å.

```
  Direction    XX          YY          ZZ          XY          YZ          ZX
  in kB       0.89015     0.21068     1.56100     0.82928    -0.13520    -0.20169

  Direction    XX          YY          ZZ          XY          YZ          ZX
  in kB      -0.61474    -1.49323    -1.37920     1.07219    -0.41967    -0.62562
```

With the slab's cell of 4201.6 Å³, and the 2232.8 Å³ that its atoms fill in the crystal, f = −0.01 (σ_slab V_slab − σ_crystal V_crystal)/2A in N/m. So f_xx = −0.01 × (0.890 × 4201.6 − (−0.615) × 2232.8)/(2 × 138.01) = −0.19 N/m, and likewise f_yy = −0.15 and f_xy = −0.04. Its principal values are −0.21 and −0.13 N/m. A positive value means that the face would shrink, and each is the mean of the slab's two sides.

By Tersoff and Hamann's rule, an STM's current follows the density of the states between the Fermi level and the bias, at the tip. The tip is set to follow the density that those states have on average 2.5 Å above the outermost atom, or 8 times their largest near 5 Å if that is more. From VASP's partial densities the program returned:

| States | Window on the slab's zero (eV) | Levels in it | Density followed (e/Å³) | Lowest and highest tip (Å) | Corrugation (Å) |
| --- | --- | --- | --- | --- | --- |
| filled | 0.72 to 1.22 | 13 | 6.20e−06 | −1.84 and 2.79 | at least 4.63 |
| empty | 1.22 to 1.72 | 78 | 1.36e−05 | 0.03 and 3.39 | 3.36 |

The tip is kept between −2.0 and 5 Å. An image that rests on few levels depends on the k-mesh. A crystal with a gap would have to be doped, or be a thin film on a conductor, to be imaged.

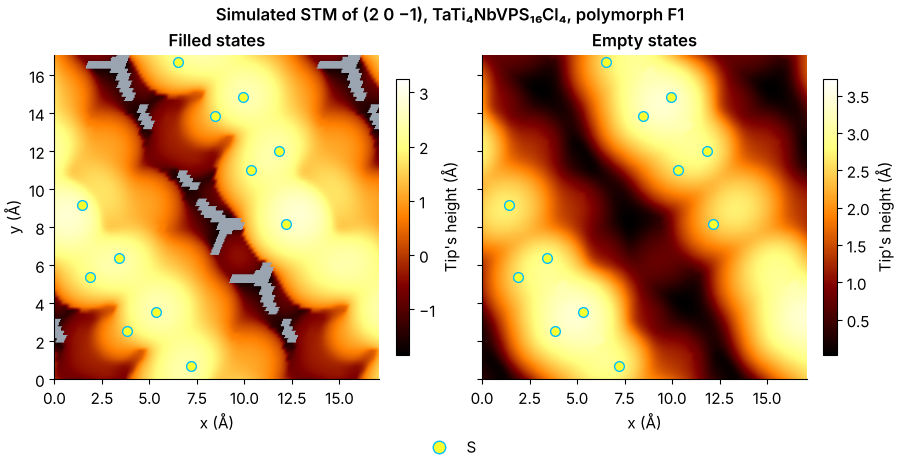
The (2 0 −1) slab's upper side in a simulated constant-current STM, from its filled and empty states within 0.5 eV of the Fermi level. Heights are from the outermost atom, and the atoms within 1.2 Å of that are marked up to x = 13 Å. In the grey areas the tip came within 1.5 Å of an atom, or within 0.15 Å of its lowest allowed height, before it reached that current, and gaps of under about 1 Å between such areas are grey too.

#### The (001) face

The slab has 56 atoms in 1 repeat of the crystal, and as cut is 9.1 Å thick between its outermost atoms, with 14.9 Å of vacuum. Its surface cell is 11.236 by 11.236 Å at 74.5°, with an area of 121.68 Å², and its k-mesh is 2×2×1. The cut breaks 2 Nb–S bonds, 4 Ti–S bonds and 2 Ta–S bonds in each surface cell. For speed the projectors are applied in real space, here and in the crystal's run. Its two sides differ, so a dipole correction is applied, and the energy is the mean of the two. The 24 atoms nearest the middle are held.

The crystal itself is calculated first, in a cell with the same surface vectors and a 2×2×3 mesh, so that errors of the mesh cancel. VASP printed:

```
  FREE ENERGIE OF THE ION-ELECTRON SYSTEM (eV)
  ---------------------------------------------------
  free  energy   TOTEN  =      -683.18866713 eV

  energy  without entropy=     -683.18866385  energy(sigma->0) =     -683.18866549

 POSITION                                       TOTAL-FORCE (eV/Angst)
 -----------------------------------------------------------------------------------
      4.13550     -1.15358      8.00626        -0.065969     -0.048829      0.032400
     -0.00991      4.29337      8.00626        -0.064642     -0.050572      0.032400
      5.11860      1.75371      2.53981         0.009340     -0.047977     -0.014066
      4.32434      7.54396      6.70663         0.009459      0.003047     -0.007046
      2.40567     -0.33915      3.40829         0.025956     -0.062406     -0.043468
      3.94254     -1.26269      5.82822         0.009349     -0.004966     -0.041735
      4.98894      1.64514      4.57167        -0.001121     -0.037966     -0.000307
      4.41175      7.60362      4.68111         0.000471     -0.012491     -0.008798
      2.29339      1.74539      0.91988        -0.030696     -0.023362     -0.021114
      2.13178     -0.55239      8.32312         0.009105     -0.205805     -0.001169
     10.17668      9.90605      2.49588        -0.036683      0.029605     -0.003525
     -0.72888     -0.55471      6.73533        -0.006578     -0.005006     -0.006300
      7.46489      7.79556      3.39428        -0.051141      0.045218     -0.038600
      1.94890      1.48321      5.84683        -0.023300     -0.017733     -0.204400
      7.08381     -1.00795      4.53166        -0.032644      0.018359     -0.010211
     -0.64123     -0.48801      4.69187        -0.002706     -0.002059     -0.000634
     -0.52958     -0.40304      1.47512         0.138386      0.105319      0.228247
      7.20928      7.56085      8.31097        -0.198440      0.040625     -0.013795
     12.25962      7.16913      2.49588         0.018760     -0.043245     -0.003525
      8.42349      2.15779      6.70663         0.005458      0.008305     -0.007046
      9.50284      5.11776      3.39428         0.029956     -0.061341     -0.038600
     -0.16649      4.13645      5.82822        -0.002295      0.010334     -0.041735
      0.91608      7.09628      4.53166         0.008997     -0.036356     -0.010211
      8.50428      2.22614      4.68111        -0.011914      0.003782     -0.008798
      9.39433      7.14957      0.89424        -0.042465     -0.032318     -0.021129
      9.20850      4.93393      8.31097        -0.013721     -0.202091     -0.013795
      3.05423      4.46623      2.53981        -0.043754      0.021786     -0.014066
      6.23336      4.74391      6.69172        -0.005127     -0.003902     -0.001569
      0.31414      2.40906      3.40829        -0.053234      0.041646     -0.043468
      9.17937      6.98598      5.83716        -0.022493     -0.017118     -0.189261
      2.91504      4.37019      4.57167        -0.036892      0.009036     -0.000307
      6.33835      4.82381      4.67018        -0.000634     -0.000483     -0.021619
      6.56717      4.99795      1.46492         0.141243      0.107493      0.219470
      0.03563      2.20189      8.32312        -0.195938      0.063616     -0.001169
      7.27342      9.79744      0.85174         0.017402      0.008360      0.003020
      4.98567      1.73663      7.85399         0.170559     -0.000377      0.059118
      4.68502      7.83581      1.50306        -0.001948     -0.009398     -0.002361
      7.18103     -1.03273      7.86958         0.039747      0.169341      0.046319
     11.38132      4.39978      0.85174         0.012695      0.014546      0.003020
      0.91810      7.19659      7.86958         0.173809     -0.006814      0.046319
      8.80089      2.42767      1.50306        -0.009578      0.000627     -0.002361
      3.00234      4.34266      7.85399         0.045084      0.164493      0.059118
      4.88746     -0.56702      3.43258         0.044648     -0.004987      0.013398
      1.51169     -0.98802      5.79592        -0.014675      0.037773      0.031453
      4.75754     10.27855      1.02923         0.041063     -0.000722      0.057261
      7.03409      7.24209      1.00130         0.001126      0.053666      0.047797
      0.75581      4.86185      3.43258         0.007091      0.044362      0.013398
      8.85459      4.85001      1.00130         0.052025     -0.013215      0.047797
     -0.54949      1.72030      5.79592         0.032497     -0.024209      0.031453
     11.17464      1.84666      1.02923         0.010246      0.039770      0.057261
      2.54587      1.93754      8.21818        -0.046087     -0.035075     -0.175239
      9.72206      7.39899      8.23068        -0.045586     -0.034693     -0.186245
      6.68103      7.03022      5.78646         0.003980      0.012355      0.037235
      8.55630      4.56617      5.78646         0.012968      0.000544      0.037235
      2.77848      2.11457      3.45368         0.002941      0.002238      0.047758
      9.94350      7.56751      3.41905        -0.014098     -0.010729      0.046194
 -----------------------------------------------------------------------------------
    total drift:                               -0.001866     -0.000398     -0.007169
```

Its 56 atoms have −683.1887 eV, or −12.19980 eV each, and its largest force is 0.287 eV/Å. Those leftover forces are taken off the slab's, and the work that they do is added back to its energy, so that only the face moves the atoms.

The slab's point 1:

```
       N       E                     dE             d eps       ncg     rms          rms(c)
DAV:   1    -0.765404312455E+03   -0.76540E+03   -0.11704E+02  6328   0.936E+01    0.722E+01
DAV:   2    -0.696089022003E+03    0.69315E+02   -0.19313E+02  5704   0.163E+02    0.492E+01
DAV:   3    -0.692332854411E+03    0.37562E+01   -0.52962E+01  6072   0.473E+01    0.518E+01
DAV:   4    -0.681711912346E+03    0.10621E+02   -0.10902E+01  5904   0.259E+01    0.438E+01
DAV:   5    -0.679388541173E+03    0.23234E+01   -0.40585E+00  6056   0.752E+00    0.427E+01
DAV:   6    -0.679640708928E+03   -0.25217E+00   -0.37742E+00  6120   0.798E+00    0.388E+01
DAV:   7    -0.677713865247E+03    0.19268E+01   -0.79207E+00  6272   0.111E+01    0.338E+01
DAV:   8    -0.684776509378E+03   -0.70626E+01   -0.28728E+01  6200   0.267E+01    0.433E+01
DAV:   9    -0.676731216301E+03    0.80453E+01   -0.13619E+01  6360   0.242E+01    0.229E+01
DAV:  10    -0.676571862115E+03    0.15935E+00   -0.34499E+00  6304   0.107E+01    0.167E+01
DAV:  11    -0.675977447265E+03    0.59441E+00   -0.33898E+00  6272   0.131E+01    0.630E+00
DAV:  12    -0.676258312890E+03   -0.28087E+00   -0.12060E+00  6352   0.471E+00    0.592E+00
DAV:  13    -0.676354480704E+03   -0.96168E-01   -0.19664E-01  6520   0.169E+00    0.572E+00
DAV:  14    -0.676492291667E+03   -0.13781E+00   -0.12416E-01  6328   0.195E+00    0.578E+00
DAV:  15    -0.676602316566E+03   -0.11002E+00   -0.28799E-01  6168   0.282E+00    0.450E+00
DAV:  16    -0.676701361860E+03   -0.99045E-01   -0.36103E-01  6224   0.280E+00    0.386E+00
DAV:  17    -0.676783697228E+03   -0.82335E-01   -0.29518E-01  6224   0.358E+00    0.333E+00
DAV:  18    -0.676820496001E+03   -0.36799E-01   -0.15090E-01  6304   0.162E+00    0.331E+00
DAV:  19    -0.676835705046E+03   -0.15209E-01   -0.63023E-02  6344   0.148E+00    0.282E+00
DAV:  20    -0.676836414170E+03   -0.70912E-03   -0.23399E-02  6432   0.813E-01    0.248E+00
DAV:  21    -0.676863053387E+03   -0.26639E-01   -0.13279E-02  6152   0.515E-01    0.246E+00
DAV:  22    -0.676884812367E+03   -0.21759E-01   -0.55005E-02  5976   0.111E+00    0.182E+00
DAV:  23    -0.676886137145E+03   -0.13248E-02   -0.37886E-02  6448   0.837E-01    0.150E+00
DAV:  24    -0.676884342541E+03    0.17946E-02   -0.69452E-03  6376   0.406E-01    0.142E+00
DAV:  25    -0.676877392597E+03    0.69499E-02   -0.19332E-02  6168   0.760E-01    0.857E-01
DAV:  26    -0.676878961891E+03   -0.15693E-02   -0.65363E-03  6248   0.327E-01    0.767E-01
DAV:  27    -0.676881228756E+03   -0.22669E-02   -0.17744E-02  5952   0.493E-01    0.445E-01
DAV:  28    -0.676883733882E+03   -0.25051E-02   -0.16262E-02  6352   0.451E-01    0.370E-01
DAV:  29    -0.676884928176E+03   -0.11943E-02   -0.43140E-03  6240   0.257E-01    0.343E-01
DAV:  30    -0.676885564478E+03   -0.63630E-03   -0.12942E-03  6312   0.193E-01    0.302E-01
DAV:  31    -0.676887257278E+03   -0.16928E-02   -0.40832E-03  5856   0.239E-01    0.232E-01
DAV:  32    -0.676887824422E+03   -0.56714E-03   -0.27204E-03  6232   0.200E-01    0.198E-01
DAV:  33    -0.676888305400E+03   -0.48098E-03   -0.12054E-03  6176   0.134E-01    0.229E-01
DAV:  34    -0.676888354124E+03   -0.48724E-04   -0.42227E-04  5840   0.880E-02    0.205E-01
DAV:  35    -0.676888514648E+03   -0.16052E-03   -0.12039E-03  6000   0.182E-01    0.120E-01
DAV:  36    -0.676889048680E+03   -0.53403E-03   -0.98961E-04  6128   0.117E-01    0.101E-01
DAV:  37    -0.676889211013E+03   -0.16233E-03   -0.22000E-04  5120   0.618E-02    0.857E-02
DAV:  38    -0.676889573539E+03   -0.36253E-03   -0.56386E-04  5792   0.119E-01    0.763E-02
DAV:  39    -0.676889742208E+03   -0.16867E-03   -0.25793E-04  5192   0.702E-02    0.590E-02
DAV:  40    -0.676889811080E+03   -0.68872E-04   -0.46621E-05  3296   0.487E-02    0.470E-02
DAV:  41    -0.676889932843E+03   -0.12176E-03   -0.11398E-04  3736   0.553E-02    0.337E-02
DAV:  42    -0.676890070191E+03   -0.13735E-03   -0.14547E-04  4320   0.484E-02    0.380E-02
DAV:  43    -0.676890180356E+03   -0.11017E-03   -0.11617E-04  3872   0.577E-02    0.196E-02
DAV:  44    -0.676890191166E+03   -0.10810E-04   -0.12172E-04  4192   0.473E-02
   1 F= -.67689019E+03 E0= -.67688809E+03  d E =-.420284E-02  mag=     1.0035

  FREE ENERGIE OF THE ION-ELECTRON SYSTEM (eV)
  ---------------------------------------------------
  free  energy   TOTEN  =      -676.89019117 eV

  energy  without entropy=     -676.88598833  energy(sigma->0) =     -676.88808975

 dipolmoment           0.000000      0.000000     -0.177041 electrons x Angstroem

 POSITION                                       TOTAL-FORCE (eV/Angst)
 -----------------------------------------------------------------------------------
      7.12947      9.67606     10.78608         0.186548      0.189740      0.031423
     11.22597      4.29337     10.78608         0.232588      0.129245      0.031423
      6.60078      5.02353      7.44983        -0.259076     -0.197170      0.072726
      5.01367      8.00815      7.17469        -0.172751     -0.042532     -0.047458
      9.05458      2.69851      7.17469        -0.087026     -0.155172     -0.047458
     13.90379     10.58150      7.40207        -0.060263     -0.045863      0.037478
      7.17762      9.72867      8.63573         0.136207      0.111765      0.019872
     11.28951      4.32577      8.63573         0.144018      0.101501      0.019872
      9.37185      7.13246      8.44550        -0.173119     -0.131752     -0.374493
      2.10484      1.60189      8.55194        -0.115996     -0.088279     -0.342854
      6.38761      4.86130      9.46568         0.122217      0.093013     -0.394509
      4.39521      7.62825      9.08847         0.035286      0.076700     -0.152645
      8.52362      2.20364      9.08847         0.083330      0.013572     -0.152645
     13.62492     10.36927      9.41495         0.009229      0.007024     -0.147507
      7.20928      7.56085     11.09079        -0.397555      0.126236      0.510819
      9.20850      4.93393     11.09079         0.015738     -0.416818      0.510819
      5.12574     10.27726     11.10294        -0.013799     -0.389562      0.366738
     11.27151      2.20189     11.10294        -0.379154      0.090504      0.366738
      5.71726      4.35113     12.84892         0.185973      0.141535     -0.526251
     12.84616      9.77659     12.87456         0.328062      0.249672     -0.847582
      2.89010      2.19951     13.41960         0.109716      0.083499      0.027582
     10.02319      7.62816     13.42980         0.030418      0.023150     -0.025904
      6.42108      7.02473     14.69242        -0.140329     -0.044969      0.116557
      8.48174      4.31708     14.69242        -0.080736     -0.123272      0.116557
      4.37535      9.72729     14.69644        -0.067194     -0.154988      0.043595
     10.54147      1.62518     14.69644        -0.167290     -0.023466      0.043595
      3.61085      4.90642     15.39964         0.116231     -0.040104      0.064905
      5.69119      2.17291     15.39964        -0.007682      0.122715      0.064905
     12.82093      7.60165     15.40970         0.064709     -0.006469      0.222727
     10.74314     10.33182     15.40970         0.011008      0.064093      0.222727
      5.97394      6.67442     16.67178         0.082817      0.063861     -0.007046
      8.02495      3.97945     16.67178         0.083619      0.062806     -0.007046
      3.92745      9.38993     16.67630         0.035405      0.035748      0.042331
     10.09696      1.28337     16.67630         0.043890      0.024599      0.042331
      4.98567      1.73663     10.63381         0.243364      0.031711      0.114709
      3.00234      4.34266     10.63381         0.095413      0.226115      0.114709
     10.17500      9.79691     10.64940         0.086828      0.196031      0.049338
     12.15398      7.19659     10.64940         0.212080      0.031453      0.049338
      3.59635      6.99900     12.80642         0.132631      0.090199     -0.235263
      7.70425      1.60134     12.80642         0.122279      0.103801     -0.235263
     12.24383      5.03737     13.45774         0.024562     -0.054977     -0.027597
      8.11779     10.45887     13.45774        -0.046444      0.038324     -0.027597
      4.73855     10.05832      8.69636        -0.044900      0.017854     -0.065696
     10.95732      1.88704      8.69636         0.005244     -0.048035     -0.065696
      3.35702      4.44365     12.95598        -0.447145     -0.082098      0.342968
      5.17752      2.05157     12.95598        -0.198278     -0.409102      0.342968
     12.31635      7.48010     12.98391        -0.194669     -0.119194      0.482749
     10.49153      9.87786     12.98391        -0.166757     -0.155870      0.482749
      4.01479      7.32359     15.26137         0.108626      0.181787     -0.114626
      8.12860      1.91816     15.26137         0.204159      0.056259     -0.114626
      2.54587      1.93754     10.99800         0.016152      0.012292     -0.380158
      9.72206      7.39899     11.01051        -0.160768     -0.122353     -0.663002
      6.95171      7.16911      8.66929         0.260791     -0.326945      0.147685
      8.76229      4.79006      8.66929        -0.245633      0.338482      0.147685
      6.00045      4.56665     15.25115         0.065406      0.049777     -0.099069
     13.13603      9.99719     15.26730        -0.007981     -0.006074     -0.148624
 -----------------------------------------------------------------------------------
    total drift:                               -0.007557     -0.006175      0.001383
```

The slab's point 2, which is its lowest:

```
       N       E                     dE             d eps       ncg     rms          rms(c)
DAV:   1    -0.677009524856E+03   -0.67701E+03   -0.11706E-05  2704   0.346E-02    0.227E-02
DAV:   2    -0.677009536163E+03   -0.11307E-04   -0.89892E-06  2640   0.348E-02    0.160E-02
DAV:   3    -0.677009567458E+03   -0.31295E-04   -0.11834E-05  2728   0.265E-02    0.739E-03
DAV:   4    -0.677009590924E+03   -0.23465E-04   -0.10753E-05  2720   0.337E-02    0.436E-03
DAV:   5    -0.677009609239E+03   -0.18315E-04   -0.11816E-05  2672   0.256E-02    0.234E-03
DAV:   6    -0.677009631078E+03   -0.21839E-04   -0.90831E-06  2592   0.314E-02    0.197E-03
DAV:   7    -0.677009652859E+03   -0.21782E-04   -0.10095E-05  2616   0.245E-02    0.178E-03
DAV:   8    -0.677009679328E+03   -0.26469E-04   -0.18551E-05  2816   0.309E-02    0.158E-03
DAV:   9    -0.677009696788E+03   -0.17460E-04   -0.17164E-05  2800   0.274E-02    0.139E-03
DAV:  10    -0.677009710785E+03   -0.13997E-04   -0.12459E-05  2704   0.297E-02
   1 F= -.67700971E+03 E0= -.67700917E+03  d E =-.109097E-02  mag=     0.9924

  FREE ENERGIE OF THE ION-ELECTRON SYSTEM (eV)
  ---------------------------------------------------
  free  energy   TOTEN  =      -677.00971079 eV

  energy  without entropy=     -677.00861982  energy(sigma->0) =     -677.00916530

 dipolmoment           0.000000      0.000000     -0.179987 electrons x Angstroem

 POSITION                                       TOTAL-FORCE (eV/Angst)
 -----------------------------------------------------------------------------------
      7.12947      9.67606     10.78608         0.169926      0.187828     -0.011847
     11.22597      4.29337     10.78608         0.226316      0.113733     -0.011847
      6.44903      4.90804      7.52714         0.084085      0.063993     -0.053700
      5.01066      7.99784      7.12215         0.040659     -0.000090     -0.018377
      9.04384      2.69835      7.12215         0.010748      0.039213     -0.018377
     13.88623     10.56814      7.37167         0.000139      0.000106     -0.018741
      7.18010      9.70417      8.64084        -0.023142     -0.037152     -0.028421
     11.26656      4.33469      8.64084        -0.041975     -0.012406     -0.028421
      9.30879      7.08447      8.31737        -0.074333     -0.056571     -0.051771
      2.08501      1.58680      8.50771        -0.002716     -0.002067     -0.143565
      6.37586      4.85236      9.53913         0.002519      0.001917      0.049386
      4.36304      7.62403      9.02199         0.025090     -0.000599      0.026678
      8.51098      2.17375      9.02199         0.006108      0.024342      0.026678
     13.62530     10.36956      9.38028        -0.013244     -0.010079      0.006001
      7.20928      7.56085     11.09079        -0.393306      0.073046      0.366256
      9.20850      4.93393     11.09079        -0.034397     -0.398550      0.366256
      5.12574     10.27726     11.10294        -0.066582     -0.407765      0.167190
     11.27151      2.20189     11.10294        -0.410764      0.044480      0.167190
      5.71726      4.35113     12.84892         0.201498      0.153350     -0.616633
     12.84616      9.77659     12.87456         0.329852      0.251035     -0.939609
      2.89010      2.19951     13.41960         0.152730      0.116235      0.069826
     10.02319      7.62816     13.42980         0.045470      0.034605     -0.009223
      6.44856      7.05890     14.63223        -0.018549      0.017193     -0.032822
      8.52200      4.33446     14.63223         0.011629     -0.022459     -0.032822
      4.39250      9.74446     14.65676         0.012166     -0.055099     -0.031453
     10.56259      1.63713     14.65676        -0.049865      0.026408     -0.031453
      3.68513      4.93703     15.41798        -0.056408      0.029408     -0.052414
      5.74049      2.23635     15.41798         0.013314     -0.062205     -0.052414
     12.86501      7.62731     15.45584         0.035901     -0.084019     -0.065796
     10.77961     10.36746     15.45584        -0.071415      0.056992     -0.065796
      6.07139      6.75349     16.62739        -0.005534      0.023054      0.001891
      8.12713      4.05231     16.62739         0.020745     -0.011477      0.001891
      3.98308      9.45234     16.64964         0.014334     -0.016659      0.000063
     10.17194      1.32036     16.64964        -0.012237      0.018255      0.000063
      4.98567      1.73663     10.63381         0.235755      0.033837      0.136900
      3.00234      4.34266     10.63381         0.095434      0.218215      0.136900
     10.17500      9.79691     10.64940         0.092561      0.161427      0.029414
     12.15398      7.19659     10.64940         0.180255      0.046199      0.029414
      3.59635      6.99900     12.80642         0.125705      0.107790     -0.246342
      7.70425      1.60134     12.80642         0.137389      0.092438     -0.246342
     12.24383      5.03737     13.45774         0.127707     -0.040354      0.063070
      8.11779     10.45887     13.45774        -0.004865      0.133843      0.063070
      4.73726     10.04991      8.66671        -0.031409      0.036649      0.008624
     10.94887      1.88804      8.66671         0.026954     -0.040039      0.008624
      3.35702      4.44365     12.95598        -0.415023     -0.010183      0.434219
      5.17752      2.05157     12.95598        -0.120403     -0.397304      0.434219
     12.31635      7.48010     12.98391        -0.123130     -0.059733      0.709217
     10.49153      9.87786     12.98391        -0.090383     -0.102761      0.709217
      4.06357      7.37191     15.24865         0.002455      0.033874      0.016142
      8.18817      1.95230     15.24865         0.033303     -0.006660      0.016142
      2.54587      1.93754     10.99800        -0.032849     -0.025000     -0.522888
      9.72206      7.39899     11.01051        -0.227756     -0.173334     -0.790674
      6.92519      7.10738      8.66338        -0.094640      0.011665     -0.020601
      8.69573      4.78095      8.66338        -0.013975     -0.094326     -0.020601
      6.06576      4.61635     15.23577        -0.025747     -0.019595      0.057911
     13.15778     10.01375     15.25516        -0.006099     -0.004642      0.060500
 -----------------------------------------------------------------------------------
    total drift:                               -0.005046     -0.004286     -0.002396

 magnetization (x)

# of ion       s       p       d       f       tot
--------------------------------------------------
    1        0.001   0.000   0.000   0.000   0.001
    2        0.001   0.000   0.000   0.000   0.001
    3        0.000   0.000   0.000   0.000   0.001
    4        0.000   0.000   0.000   0.000   0.000
    5        0.000   0.000   0.000   0.000   0.000
    6        0.000  -0.000   0.000   0.000  -0.000
    7       -0.000   0.000   0.000   0.000   0.000
    8       -0.000   0.000   0.000   0.000   0.000
    9        0.000  -0.001   0.000   0.000  -0.001
   10        0.000   0.006   0.000   0.000   0.007
   11        0.000   0.001   0.000   0.000   0.001
   12       -0.000  -0.000   0.000   0.000  -0.000
   13       -0.000  -0.000   0.000   0.000  -0.000
   14        0.000   0.001   0.000   0.000   0.002
   15       -0.000  -0.009   0.000   0.000  -0.009
   16       -0.000  -0.009   0.000   0.000  -0.009
   17        0.001   0.010   0.000   0.000   0.011
   18        0.001   0.010   0.000   0.000   0.011
   19        0.002   0.018   0.000   0.000   0.019
   20       -0.000  -0.014   0.000   0.000  -0.015
   21        0.001   0.021   0.000   0.000   0.022
   22       -0.001  -0.019   0.000   0.000  -0.020
   23        0.000  -0.001   0.000   0.000  -0.001
   24        0.000  -0.001   0.000   0.000  -0.001
   25       -0.000  -0.004   0.000   0.000  -0.004
   26       -0.000  -0.004   0.000   0.000  -0.004
   27        0.000   0.000   0.000   0.000   0.000
   28        0.000   0.000   0.000   0.000   0.000
   29       -0.001  -0.011   0.000   0.000  -0.011
   30       -0.001  -0.011   0.000   0.000  -0.011
   31       -0.000  -0.002   0.000   0.000  -0.002
   32       -0.000  -0.002   0.000   0.000  -0.002
   33       -0.000  -0.006   0.000   0.000  -0.006
   34       -0.000  -0.006   0.000   0.000  -0.006
   35        0.000   0.009   0.000   0.000   0.009
   36        0.000   0.009   0.000   0.000   0.009
   37       -0.000  -0.006   0.000   0.000  -0.006
   38       -0.000  -0.006   0.000   0.000  -0.006
   39       -0.000  -0.001   0.000   0.000  -0.001
   40       -0.000  -0.001   0.000   0.000  -0.001
   41        0.000   0.002   0.000   0.000   0.002
   42        0.000   0.002   0.000   0.000   0.002
   43       -0.002  -0.000  -0.016  -0.000  -0.018
   44       -0.002  -0.000  -0.016  -0.000  -0.018
   45       -0.007  -0.004  -0.480  -0.000  -0.491
   46       -0.007  -0.004  -0.480  -0.000  -0.491
   47        0.010   0.005   0.581   0.000   0.595
   48        0.010   0.005   0.581   0.000   0.595
   49        0.003   0.001   0.133  -0.000   0.137
   50        0.003   0.001   0.133  -0.000   0.137
   51       -0.010  -0.012  -2.175  -0.000  -2.198
   52        0.010   0.012   2.232   0.000   2.254
   53        0.004  -0.000   0.011   0.000   0.015
   54        0.004  -0.000   0.011   0.000   0.015
   55       -0.001   0.000  -0.011  -0.000  -0.012
   56        0.032  -0.000   0.187  -0.001   0.219
--------------------------------------------------
tot          0.049  -0.019   0.692  -0.000   0.721
```

The whole job in r²SCAN+rVV10+U, with the crystal's run, took 259 minutes on a machine with 16 CPU cores. For each point the relaxation's driver returned the following. Its force is the largest on a free atom, after the crystal's are taken off.

| Point | Energy (eV) | Work added back (eV) | Largest force (eV/Å) | Surface energy (J/m²) | Expected further fall (J/m²) | Electronic cycles |
| --- | --- | --- | --- | --- | --- | --- |
| 1 | −676.8881 | 0.0566 | 0.442 | 0.4185 | 0.0077 | 44 |
| 2 | −677.0092 | 0.0698 | 0.111 | 0.4114 | 0.0004 | 10 |

At the lowest point, γ = (E_slab + W − N e_crystal)/2A = (−677.0092 + (0.0698) − 56 × (−12.19980))/(2 × 121.68) = 0.02568 eV/Å², or 0.411 J/m². PET-OMat gave 0.425. The largest force on a held atom is 1.03 eV/Å. The relaxation ends here, since a further step is expected to gain under 0.004 J/m².

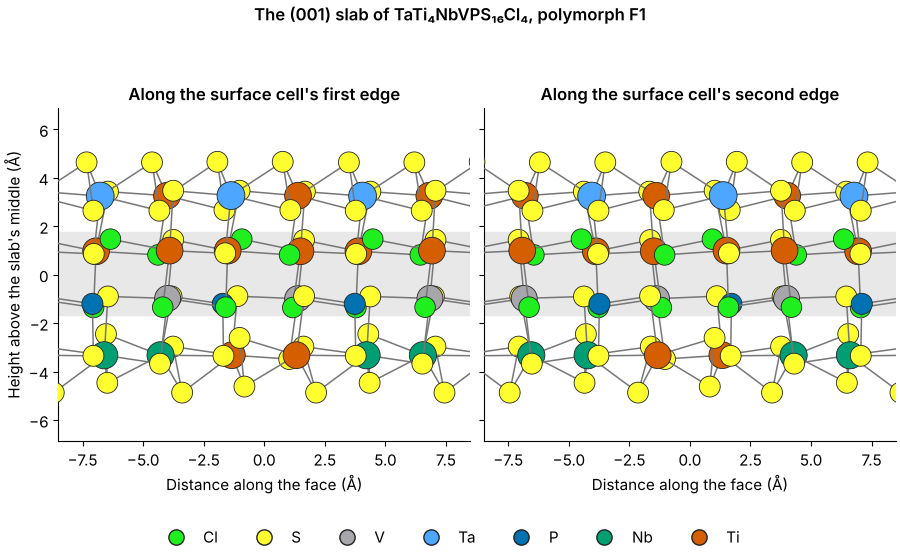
The (001) slab at its lowest point in DFT, seen edge on from two directions, with vacuum above and below. The grey band spans the atoms that were held where the crystal has them.

To test the thickness, the same cut is relaxed in PET-OMat with more repeats and a deeper skin of free atoms, in the cut's own symmetry. It returned:

| Atoms | Thickness (Å) | Energy (eV) | Crystal's energy per atom (eV) | γ (J/m²) |
| --- | --- | --- | --- | --- |
| 56 | 9.08 | −347.8486 | −6.326958 | 0.4254 |
| 112 | 18.25 | −703.1835 | −6.326958 | 0.3579 |
| 168 | 27.43 | −1057.5966 | −6.326958 | 0.3511 |

To test the mesh, the first point is run again on 3×3×1, with the crystal on 3×3×4. The crystal's energy and then the slab's:

```
  FREE ENERGIE OF THE ION-ELECTRON SYSTEM (eV)
  ---------------------------------------------------
  free  energy   TOTEN  =      -683.23356785 eV

  energy  without entropy=     -683.23356785  energy(sigma->0) =     -683.23356785

  FREE ENERGIE OF THE ION-ELECTRON SYSTEM (eV)
  ---------------------------------------------------
  free  energy   TOTEN  =      -676.82910238 eV

  energy  without entropy=     -676.82295663  energy(sigma->0) =     -676.82602951
```

With 0.0881 eV of work added back, they give 0.4276 J/m² against 0.4185, a change of +0.0091.

Once relaxed it has S outermost. The atom that moved most is S 4, by 0.79 Å. The atoms are numbered in the order of VASP's output. In the table x and y lie in the face and z is the height above the slab's middle, all in Å. The move is from the atom's place in the crystal, and a positive outward move is away from the middle. Neighbours are counted out to the bonds' cutoffs.

| Atom | x | y | z | Move | Outward | Neighbours in the crystal, as cut and relaxed |
| --- | --- | --- | --- | --- | --- | --- |
| P 1 | 7.129 | 9.676 | −1.202 | held |  | 3, 3, 3 |
| P 2 | 11.226 | 4.293 | −1.202 | held |  | 3, 3, 3 |
| S 3 | 6.449 | 4.908 | −4.461 | 0.159 | −0.077 | 3, 3, 3 |
| S 4 | 5.011 | 7.998 | −4.866 | 0.793 | +0.339 | 3, 3, 3 |
| S 5 | 9.044 | 2.698 | −4.866 | 0.793 | +0.339 | 3, 3, 3 |
| S 6 | 13.886 | 10.568 | −4.617 | 0.387 | +0.100 | 3, 3, 3 |
| S 7 | 7.180 | 9.704 | −3.347 | 0.282 | −0.033 | 4, 3, 3 |
| S 8 | 11.267 | 4.335 | −3.347 | 0.282 | −0.033 | 4, 3, 3 |
| S 9 | 9.309 | 7.084 | −3.671 | 0.341 | +0.300 | 4, 3, 3 |
| S 10 | 2.085 | 1.587 | −3.480 | 0.208 | +0.119 | 4, 3, 3 |
| S 11 | 6.376 | 4.852 | −2.449 | 0.191 | −0.068 | 3, 3, 3 |
| S 12 | 4.363 | 7.624 | −2.966 | 0.473 | +0.464 | 3, 3, 3 |
| S 13 | 8.511 | 2.174 | −2.966 | 0.473 | +0.464 | 3, 3, 3 |
| S 14 | 13.625 | 10.370 | −2.608 | 0.206 | +0.135 | 3, 3, 3 |
| S 15 | 7.209 | 7.561 | −0.897 | held |  | 3, 3, 3 |
| S 16 | 9.209 | 4.934 | −0.897 | held |  | 3, 3, 3 |
| S 17 | 5.126 | 10.277 | −0.885 | held |  | 3, 3, 3 |
| S 18 | 11.272 | 2.202 | −0.885 | held |  | 3, 3, 3 |
| S 19 | 5.717 | 4.351 | 0.861 | held |  | 3, 3, 3 |
| S 20 | 12.846 | 9.777 | 0.886 | held |  | 3, 3, 3 |
| S 21 | 2.890 | 2.200 | 1.431 | held |  | 3, 3, 3 |
| S 22 | 10.023 | 7.628 | 1.442 | held |  | 3, 3, 3 |
| S 23 | 6.449 | 7.059 | 2.644 | 0.195 | +0.182 | 3, 3, 3 |
| S 24 | 8.522 | 4.334 | 2.644 | 0.195 | +0.182 | 3, 3, 3 |
| S 25 | 4.393 | 9.744 | 2.669 | 0.173 | +0.162 | 3, 3, 3 |
| S 26 | 10.563 | 1.637 | 2.669 | 0.173 | +0.162 | 3, 3, 3 |
| S 27 | 3.685 | 4.937 | 3.430 | 0.138 | +0.069 | 4, 3, 3 |
| S 28 | 5.740 | 2.236 | 3.430 | 0.138 | +0.069 | 4, 3, 3 |
| S 29 | 12.865 | 7.627 | 3.468 | 0.147 | +0.093 | 4, 3, 3 |
| S 30 | 10.780 | 10.367 | 3.468 | 0.147 | +0.093 | 4, 3, 3 |
| S 31 | 6.071 | 6.753 | 4.639 | 0.448 | +0.141 | 3, 3, 3 |
| S 32 | 8.127 | 4.052 | 4.639 | 0.448 | +0.141 | 3, 3, 3 |
| S 33 | 3.983 | 9.452 | 4.661 | 0.412 | +0.123 | 3, 3, 3 |
| S 34 | 10.172 | 1.320 | 4.661 | 0.412 | +0.123 | 3, 3, 3 |
| Cl 35 | 4.986 | 1.737 | −1.354 | held |  | 2, 2, 2 |
| Cl 36 | 3.002 | 4.343 | −1.354 | held |  | 2, 2, 2 |
| Cl 37 | 10.175 | 9.797 | −1.339 | held |  | 2, 2, 2 |
| Cl 38 | 12.154 | 7.197 | −1.339 | held |  | 2, 2, 2 |
| Cl 39 | 3.596 | 6.999 | 0.818 | held |  | 3, 3, 3 |
| Cl 40 | 7.704 | 1.601 | 0.818 | held |  | 3, 3, 3 |
| Cl 41 | 12.244 | 5.037 | 1.470 | held |  | 2, 2, 2 |
| Cl 42 | 8.118 | 10.459 | 1.470 | held |  | 2, 2, 2 |
| Ti 43 | 4.737 | 10.050 | −3.321 | 0.324 | −0.091 | 8, 7, 7 |
| Ti 44 | 10.949 | 1.888 | −3.321 | 0.325 | −0.091 | 8, 7, 7 |
| Ti 45 | 3.357 | 4.444 | 0.968 | held |  | 6, 6, 6 |
| Ti 46 | 5.178 | 2.052 | 0.968 | held |  | 6, 6, 6 |
| Ti 47 | 12.316 | 7.480 | 0.996 | held |  | 6, 6, 6 |
| Ti 48 | 10.492 | 9.878 | 0.996 | held |  | 6, 6, 6 |
| Ti 49 | 4.064 | 7.372 | 3.260 | 0.218 | −0.139 | 8, 7, 7 |
| Ti 50 | 8.188 | 1.952 | 3.260 | 0.218 | −0.139 | 8, 7, 7 |
| V 51 | 2.546 | 1.938 | −0.990 | held |  | 6, 6, 6 |
| V 52 | 9.722 | 7.399 | −0.978 | held |  | 6, 6, 6 |
| Nb 53 | 6.925 | 7.107 | −3.325 | 0.274 | −0.097 | 8, 7, 7 |
| Nb 54 | 8.696 | 4.781 | −3.325 | 0.274 | −0.097 | 8, 7, 7 |
| Ta 55 | 6.066 | 4.616 | 3.248 | 0.287 | −0.138 | 8, 7, 7 |
| Ta 56 | 13.158 | 10.014 | 3.267 | 0.266 | −0.153 | 8, 7, 7 |

These are the cut slab's bonds that have an atom within 2 Å of the outermost ones, with the same pairs of atoms after relaxing.

| Bond | Count | Mean and range as cut (Å) | Relaxed (Å) |
| --- | --- | --- | --- |
| Nb–S | 14 | 2.550 (2.50 to 2.63) | 2.537 (2.41 to 2.64) |
| P–S | 2 | 2.189 (2.19) | 2.146 (2.15) |
| S–S | 8 | 2.036 (2.03 to 2.05) | 2.044 (2.01 to 2.06) |
| Ta–S | 14 | 2.526 (2.48 to 2.62) | 2.492 (2.41 to 2.56) |
| Ti–S | 30 | 2.498 (2.45 to 2.64) | 2.490 (2.40 to 2.58) |
| V–S | 2 | 2.488 (2.49) | 2.650 (2.56 to 2.74) |
| Ti–Cl | 2 | 2.692 (2.69) | 2.514 (2.51) |

No surface stress is taken from this slab, since a held atom is under more than 0.5 eV/Å or has lost a neighbour.

By Tersoff and Hamann's rule, an STM's current follows the density of the states between the Fermi level and the bias, at the tip. The tip is set to follow the density that those states have on average 2.5 Å above the outermost atom, or 8 times their largest near 5 Å if that is more. From VASP's partial densities the program returned:

| States | Window on the slab's zero (eV) | Levels in it | Density followed (e/Å³) | Lowest and highest tip (Å) | Corrugation (Å) |
| --- | --- | --- | --- | --- | --- |
| filled | −0.93 to −0.43 | 7 | 6.16e−06 | 0.44 and 3.14 | at least 2.70 |
| empty | −0.43 to 0.07 | 25 | 3.39e−05 | 0.45 and 2.92 | 2.47 |

The tip is kept between −2.0 and 5 Å. An image that rests on few levels depends on the k-mesh. A crystal with a gap would have to be doped, or be a thin film on a conductor, to be imaged.

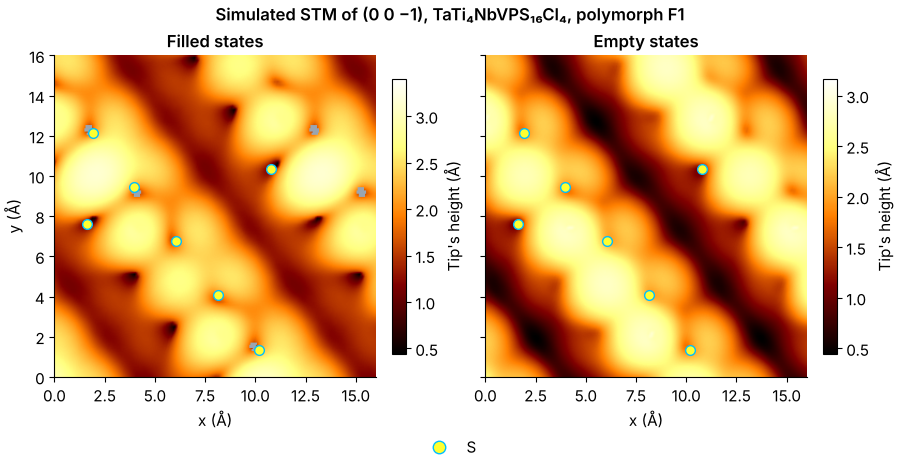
The (001) slab's upper side, which is (0 0 −1), in a simulated constant-current STM, from its filled and empty states within 0.5 eV of the Fermi level. Heights are from the outermost atom, and the atoms within 1.2 Å of that are marked up to x = 11 Å. In the grey areas the tip came within 1.5 Å of an atom, or within 0.15 Å of its lowest allowed height, before it reached that current, and gaps of under about 1 Å between such areas are grey too.

### What the slabs give

| Face | DFT (J/m²) | PET-OMat (J/m²) | Ratio | 2γ in DFT (meV/Å²) |
| --- | --- | --- | --- | --- |
| (2 0 −1) | 0.207 | 0.196 | 1.06 | 25.9 |
| (001) | 0.411 | 0.425 | 0.97 | 51.4 |

The errors of (2 0 −1) in J/m² are 0.006 for further relaxation, 0.012 for the thickness and 0.009 for the mesh, which combine as √(0.006² + 0.012² + 0.009²) = 0.016. The errors of (001) in J/m² are 0.000 for further relaxation, 0.074 for the thickness and 0.009 for the mesh, which combine as √(0.000² + 0.074² + 0.009²) = 0.075. The mesh's was found on (001), and is taken for every face. The error bars cover further relaxation, the thickness and the mesh. They don't cover any difference between the slab's and the crystal's filling of the orbitals or the functional's own error.

The least work that parts the crystal along (2 0 −1) is that of making two faces, 2γ = 0.415 J/m², or less once the slab is fully relaxed. Since that cut breaks no bond of the first shells, it is also the energy of peeling thick flakes apart there.

### Result

Of the 2 faces calculated in r²SCAN+rVV10+U, the lowest is (2 0 −1) at 0.21 ± 0.02 J/m², with S outermost. Its cut breaks no bond of the crystal's first shells. Making two such faces takes at most 2γ = 0.41 J/m², or 26 meV/Å². Next comes (001) at 0.41 ± 0.07 J/m². PET-OMat gives 0.20 and 0.43 for these. The error bars cover further relaxation, the thickness and the mesh. They don't cover any difference between the slab's and the crystal's filling of the orbitals or the functional's own error. In PET-OMat the 11 faces run from 0.20 to 0.86 J/m².

By PET-OMat's energies the equilibrium crystal has the most area on (2 0 −1) (47% of its area), (1 0 −1) (11%) and (001) (11%), with a mean of 0.36 J/m².

### Limits

The faces are clean, in vacuum and at 0 K, and have the crystal's own composition. A rearrangement that one shake missed, a reconstruction in a larger cell, another termination or adsorbed molecules could lower them. The relaxation of (2 0 −1) ended with forces of up to 0.55 eV/Å. Its next step was expected to gain 0.006 J/m², and later ones could gain more. (2 0 −1) has one DFT point, at PET-OMat's geometry. The two sides of (2 0 −1) differ, so its energy is their mean. The two sides of (001) differ, so its energy is their mean. In the (2 0 −1) slab 9 moments ended over 0.7 μB from the crystal's. In the (001) slab 6 moments ended over 0.7 μB from the crystal's. The shape lacks (4 4 −1), which gave no usable slab and might take a share of it. In PET-OMat an atom moves over 2 Å on (1 1 −1), (111), (2 2 −1) and (021), which may be a reaction. DFT didn't check that, and the ranking depends on it. Spin–orbit coupling is left out, though it is strong in Ta.

The moments that are counted as changed on (001) only turned over all together, which leaves the state the same.

## Adsorption of small molecules on TaTi₄NbVPS₁₆Cl₄, polymorph F1

### Set-up

The slabs are cut from F1-1, the ordering of polymorph F1 that stands for the most weight at 300 K, 92%. Its indices are those of the surface energies.

The adsorption energy is E = E_both − E_slab − E_molecule, which is negative where the molecule binds. It bears on how the crystal takes to air, and on its use as a sensor or a catalyst.

The face is (0 0 −1), on its best cut. It is the upper side of the (001) slab, whose other side differs and isn't searched. It is in a slab of 56 atoms whose surface cell is 11.24 by 11.24 Å at 74.5°, with one molecule in it. The sites are searched in PET-MAD, an open machine-learned potential trained on r²SCAN, with the D3 dispersion correction added. In each try the molecule is turned at random, lowered at a random place until it touches, and relaxed together with 12 of the slab's atoms. Those over 4 Å under the top are held. So are the magnetic atoms and their nearest neighbours, out to 1.15 times each one's shortest distance, where PET-OMat had relaxed them, since PET-MAD has no spin. Any binding to them is therefore unsure, in either direction. Water is also started split, as OH and H. A molecule counts as split if its own bonds have changed. After each try the molecule is taken away and the face relaxed again. If that lies over 0.05 eV under the clean face, the molecule has also set off a change of the face, and E_slab is the changed face's energy. A try doesn't count if it gains over 6 eV, if it only swaps an H with the slab, or if the molecule or a piece of it ends over 4.5 Å from the slab.

### The search

PET-MAD returned −351.6107 eV for the clean slab, and the following for the molecules alone.

| Molecule | Energy (eV) | Bonds (Å) |
| --- | --- | --- |
| H₂O | −15.3019 | O–H 0.96, O–H 0.96 |
| CO₂ | −24.7570 | C–O 1.16, C–O 1.16 |
| CO | −16.0395 | O–C 1.13 |
| NH₃ | −20.7768 | N–H 1.01, N–H 1.01, N–H 1.01 |

#### H₂O

The contacts are the shortest distance from each of the molecule's elements to the slab, and name the molecule's atom first. The height is its mean above the face's outermost atom.

| Started | Ended | Energy (eV) | E_slab (eV) | Adsorption energy (eV) | Its bonds (Å) | Closest contacts (Å) | Height (Å) | Face's largest move (Å) | Counts |
| --- | --- | --- | --- | --- | --- | --- | --- | --- | --- |
| whole | whole | −367.5958 | −351.6107 | −0.683 | O–H 0.97, O–H 0.97 | O–Ta 2.33, H–S 2.42 | 0.91 | 0.24 | yes |
| whole | whole | −367.5848 | −351.6107 | −0.672 | O–H 0.97, O–H 0.97 | O–Ta 2.33, H–S 2.40 | 0.90 | 0.24 | yes |
| whole | whole | −367.5210 | −351.6107 | −0.608 | O–H 0.97, O–H 0.97 | O–Ti 2.28, H–S 2.42 | 0.95 | 0.24 | yes |
| whole | whole | −367.3012 | −351.6107 | −0.389 | O–H 0.96, O–H 0.96 | H–S 2.86, O–S 3.32 | −0.22 | 0.03 | yes |
| whole | whole | −367.2873 | −351.6107 | −0.375 | O–H 0.96, O–H 0.97 | H–S 2.35, O–S 3.30 | −0.32 | 0.05 | yes |
| whole | whole | −367.2665 | −351.6107 | −0.354 | O–H 0.96, O–H 0.96 | H–S 2.78, O–Cl 3.31 | −0.22 | 0.02 | yes |
| whole | whole | −367.2656 | −351.6107 | −0.353 | O–H 0.96, O–H 0.96 | H–S 2.86, O–Cl 3.30 | −0.25 | 0.03 | yes |
| whole | whole | −367.2653 | −351.6107 | −0.353 | O–H 0.96, O–H 0.96 | H–S 2.83, O–Cl 3.28 | −0.27 | 0.04 | yes |
| whole | whole | −367.2650 | −351.6107 | −0.352 | O–H 0.96, O–H 0.96 | H–S 2.81, O–Cl 3.33 | −0.19 | 0.03 | yes |
| whole | whole | −367.2046 | −351.6107 | −0.292 | O–H 0.96, O–H 0.97 | H–S 2.40, O–S 3.06 | 1.17 | 0.04 | yes, though still falling |
| whole | whole | −367.0950 | −351.6107 | −0.182 | O–H 0.96, O–H 0.96 | O–S 2.92, H–S 3.13 | 2.70 | 0.05 | yes |
| whole | whole | −367.0449 | −351.6107 | −0.132 | O–H 0.96, O–H 0.96 | H–S 2.87, O–S 3.40 | 2.14 | 0.04 | yes |
| whole | whole | −367.0308 | −351.6107 | −0.118 | O–H 0.96, O–H 0.96 | H–S 2.54, O–S 3.41 | 2.39 | 0.05 | yes |
| whole | whole | −367.0112 | −351.6107 | −0.099 | O–H 0.96, O–H 0.96 | H–S 2.79, O–S 3.48 | 2.04 | 0.03 | yes |
| split | split | −366.6275 | −351.6107 | 0.285 | O–H 0.97 | H–S 1.37, O–Ta 1.98 | 0.63 | 1.14 | yes |
| split | split | −366.2616 | −351.6107 | 0.651 | O–H 0.97 | H–S 1.35, O–S 1.69 | 0.78 | 1.03 | yes |
| split | split | −365.5343 | −351.6107 | 1.378 | O–H 0.97 | H–S 1.36, O–S 1.66 | 0.86 | 1.20 | yes |
| split | split | −365.3620 | −351.6107 | 1.551 | O–H 0.96 | H–Cl 1.32, O–Ta 1.97 | −0.07 | 0.38 | yes |
| split | split | −365.3582 | −351.6107 | 1.554 | O–H 0.96 | H–Cl 1.32, O–Ta 1.97 | −0.09 | 0.36 | yes |
| split | split | −365.1724 | −351.6107 | 1.740 | O–H 0.96 | H–Ti 1.67, O–S 1.70 | 1.03 | 0.61 | yes |
| split | split | −364.8881 | −351.6107 | 2.025 | O–H 0.97 | H–S 1.37, O–S 1.72 | −1.01 | 0.18 | yes |
| split | split | −364.8678 | −351.6107 | 2.045 | O–H 0.97 | H–S 1.37, O–S 1.72 | −1.01 | 0.17 | yes |
| split | split | −364.7126 | −351.6107 | 2.200 | O–H 0.97 | H–S 1.34, O–S 1.71 | −0.44 | 0.25 | yes |
| split | split | −364.7107 | −351.6107 | 2.202 | O–H 0.97 | H–S 1.34, O–S 1.71 | −0.49 | 0.23 | yes |
| split | split | −364.7083 | −351.6107 | 2.204 | O–H 0.97 | H–S 1.37, O–S 1.64 | −0.28 | 1.00 | yes |
| split | split | −364.5486 | −351.6107 | 2.364 | O–H 0.97 | H–S 1.38, O–S 1.74 | −1.56 | 0.12 | yes, though still falling |
| split | split | −364.5356 | −351.6107 | 2.377 | O–H 0.98 | H–S 1.36, O–S 1.73 | −1.81 | 0.31 | yes |
| split | split | −364.2197 | −351.6107 | 2.693 | O–H 0.98 | H–S 1.35, O–S 1.74 | −1.26 | 0.34 | yes |

#### CO₂

| Started | Ended | Energy (eV) | E_slab (eV) | Adsorption energy (eV) | Its bonds (Å) | Closest contacts (Å) | Height (Å) | Face's largest move (Å) | Counts |
| --- | --- | --- | --- | --- | --- | --- | --- | --- | --- |
| whole | whole | −376.8903 | −351.6107 | −0.523 | C–O 1.16, C–O 1.16 | C–S 3.31, O–S 3.45 | 0.48 | 0.06 | yes |
| whole | whole | −376.8861 | −351.6107 | −0.518 | C–O 1.16, C–O 1.16 | C–S 3.29, O–S 3.41 | 0.42 | 0.07 | yes |
| whole | whole | −376.8681 | −351.6107 | −0.500 | C–O 1.16, C–O 1.16 | O–S 3.38, C–S 3.44 | 0.87 | 0.05 | yes |
| whole | whole | −376.8422 | −351.6107 | −0.474 | C–O 1.16, C–O 1.16 | C–S 3.38, O–S 3.41 | 0.92 | 0.04 | yes |
| whole | whole | −376.8414 | −351.6107 | −0.474 | C–O 1.16, C–O 1.16 | C–S 3.35, O–S 3.42 | 0.92 | 0.03 | yes |
| whole | whole | −376.8092 | −351.6107 | −0.441 | C–O 1.16, C–O 1.16 | C–S 3.48, O–S 3.52 | 1.53 | 0.06 | yes |
| whole | whole | −376.7937 | −351.6107 | −0.426 | C–O 1.16, C–O 1.16 | C–S 3.27, O–S 3.36 | 1.61 | 0.06 | yes |
| whole | whole | −376.7636 | −351.6107 | −0.396 | C–O 1.16, C–O 1.16 | C–S 3.30, O–S 3.42 | 1.59 | 0.03 | yes |
| whole | whole | −376.7605 | −351.6107 | −0.393 | C–O 1.16, C–O 1.16 | O–S 3.18, C–S 3.38 | 2.04 | 0.08 | yes |
| whole | whole | −376.7317 | −351.6107 | −0.364 | C–O 1.16, C–O 1.16 | O–S 3.35, C–S 3.71 | 2.31 | 0.07 | yes |
| whole | whole | −376.7063 | −351.6107 | −0.339 | C–O 1.16, C–O 1.16 | O–S 3.32, C–S 3.43 | 2.48 | 0.04 | yes |
| whole | whole | −376.7007 | −351.6107 | −0.333 | C–O 1.16, C–O 1.16 | C–S 3.20, O–S 3.33 | 2.81 | 0.04 | yes |
| whole | whole | −376.6742 | −351.6107 | −0.306 | C–O 1.16, C–O 1.16 | O–S 3.48, C–S 3.58 | 2.82 | 0.04 | yes |
| whole | whole | −376.6741 | −351.6107 | −0.306 | C–O 1.16, C–O 1.16 | O–S 3.19, C–S 3.34 | 2.87 | 0.03 | yes |

#### CO

| Started | Ended | Energy (eV) | E_slab (eV) | Adsorption energy (eV) | Its bonds (Å) | Closest contacts (Å) | Height (Å) | Face's largest move (Å) | Counts |
| --- | --- | --- | --- | --- | --- | --- | --- | --- | --- |
| whole | whole | −367.8921 | −351.6107 | −0.242 | O–C 1.13 | O–S 3.47, C–S 3.54 | 0.59 | 0.05 | yes |
| whole | whole | −367.8771 | −351.6107 | −0.227 | O–C 1.12 | O–S 3.51, C–S 3.55 | 0.83 | 0.03 | yes |
| whole | whole | −367.8549 | −351.6107 | −0.205 | O–C 1.13 | C–S 3.43, O–S 3.53 | 0.84 | 0.04 | yes |
| whole | whole | −367.8488 | −351.6107 | −0.199 | O–C 1.13 | C–S 3.44, O–S 3.45 | 0.67 | 0.03 | yes |
| whole | whole | −367.8460 | −351.6107 | −0.196 | O–C 1.13 | O–S 3.39, C–S 3.49 | 0.77 | 0.05 | yes |
| whole | whole | −367.8352 | −351.6107 | −0.185 | O–C 1.13 | C–S 3.30, O–S 3.57 | 0.57 | 0.08 | yes |
| whole | whole | −367.8201 | −351.6107 | −0.170 | O–C 1.13 | C–S 3.42, O–S 3.48 | 1.70 | 0.03 | yes |
| whole | whole | −367.8028 | −351.6107 | −0.153 | O–C 1.13 | C–S 3.58, O–S 3.65 | 2.26 | 0.04 | yes |
| whole | whole | −367.7990 | −351.6107 | −0.149 | O–C 1.13 | C–S 3.55, O–S 3.64 | 2.07 | 0.06 | yes |
| whole | whole | −367.7814 | −351.6107 | −0.131 | O–C 1.13 | O–S 3.50, C–S 4.01 | 2.41 | 0.03 | yes |
| whole | whole | −367.7808 | −351.6107 | −0.131 | O–C 1.13 | O–S 3.44, C–S 3.82 | 2.22 | 0.05 | yes |
| whole | whole | −367.7602 | −351.6107 | −0.110 | O–C 1.13 | O–S 3.48, C–S 3.77 | 2.63 | 0.04 | yes |
| whole | whole | −367.7482 | −351.6107 | −0.098 | O–C 1.13 | C–S 3.70, O–S 4.22 | 2.82 | 0.04 | yes |
| whole | whole | −367.7181 | −351.6107 | −0.068 | O–C 1.13 | O–S 3.34, C–S 3.57 | 3.08 | 0.03 | yes |

#### NH₃

| Started | Ended | Energy (eV) | E_slab (eV) | Adsorption energy (eV) | Its bonds (Å) | Closest contacts (Å) | Height (Å) | Face's largest move (Å) | Counts |
| --- | --- | --- | --- | --- | --- | --- | --- | --- | --- |
| whole | whole | −373.3996 | −351.6107 | −1.012 | N–H 1.01, N–H 1.02, N–H 1.02 | N–Ta 2.35, H–S 2.59 | 1.23 | 0.27 | yes |
| whole | whole | −373.2974 | −351.6107 | −0.910 | N–H 1.01, N–H 1.01, N–H 1.01 | N–Ti 2.29, H–S 2.64 | 1.26 | 0.27 | yes |
| whole | whole | −372.7713 | −351.6107 | −0.384 | N–H 1.01, N–H 1.01, N–H 1.01 | H–S 2.81, N–S 3.35 | 0.13 | 0.03 | yes |
| whole | whole | −372.7155 | −351.6107 | −0.328 | N–H 1.01, N–H 1.01, N–H 1.01 | H–S 2.78, N–S 3.37 | 0.11 | 0.05 | yes |
| whole | whole | −372.7136 | −351.6107 | −0.326 | N–H 1.01, N–H 1.01, N–H 1.01 | H–S 2.85, N–S 3.32 | 0.14 | 0.03 | yes |
| whole | whole | −372.6581 | −351.6107 | −0.271 | N–H 1.01, N–H 1.01, N–H 1.01 | N–S 2.73, H–S 3.15 | 2.62 | 0.04 | yes |
| whole | whole | −372.6442 | −351.6107 | −0.257 | N–H 1.01, N–H 1.01, N–H 1.01 | H–S 2.80, N–S 3.27 | 0.08 | 0.06 | yes |
| whole | whole | −372.6056 | −351.6107 | −0.218 | N–H 1.01, N–H 1.01, N–H 1.01 | H–S 2.85, N–S 3.40 | 1.41 | 0.03 | yes |
| whole | whole | −372.5663 | −351.6107 | −0.179 | N–H 1.01, N–H 1.01, N–H 1.01 | H–S 2.80, N–S 3.32 | 0.71 | 0.10 | yes |
| whole | whole | −372.5612 | −351.6107 | −0.174 | N–H 1.01, N–H 1.01, N–H 1.01 | H–S 2.74, N–S 3.39 | 1.59 | 0.07 | yes |
| whole | whole | −372.5355 | −351.6107 | −0.148 | N–H 1.01, N–H 1.01, N–H 1.01 | H–S 2.65, N–S 3.50 | 1.93 | 0.03 | yes |
| whole | whole | −372.5186 | −351.6107 | −0.131 | N–H 1.01, N–H 1.01, N–H 1.01 | H–S 3.06, N–S 3.46 | 2.02 | 0.05 | yes |
| whole | whole | −372.5179 | −351.6107 | −0.130 | N–H 1.01, N–H 1.01, N–H 1.01 | H–S 2.90, N–S 3.14 | 2.56 | 0.07 | yes |
| whole | whole | −372.4815 | −351.6107 | −0.094 | N–H 1.01, N–H 1.01, N–H 1.01 | H–S 3.16, N–S 3.47 | 2.80 | 0.05 | yes |

For the most strongly bound try, NH₃, E = −373.3996 − (−351.6107) − (−20.7768) = −1.012 eV. The whole search took 5 minutes on a machine with 60 CPU cores.

### The check in DFT

These lowest tries are run as they are in r²SCAN+rVV10+U, with a dipole correction, a 600 eV cutoff and a 2×2×1 mesh. Forces remain, since DFT relaxes nothing here and the held atoms never moved. Some spins start up and the others down, as in the crystal's lowest order. No other order or filling of the orbitals was tried in the slabs. U is 2 eV on V, as calculated for this crystal. The crystal's cell and atoms were relaxed without U, and are kept. For the clean slab VASP printed:

```
       N       E                     dE             d eps       ncg     rms          rms(c)
DAV:   1    -0.746294347101E+03   -0.74629E+03   -0.13490E+02  7672   0.814E+01    0.729E+01
DAV:   2    -0.695851410539E+03    0.50443E+02   -0.25555E+02  7448   0.225E+02    0.459E+01
DAV:   3    -0.681480957154E+03    0.14370E+02   -0.39774E+01  7832   0.281E+01    0.427E+01
DAV:   4    -0.676059898809E+03    0.54211E+01   -0.73695E+00  7768   0.174E+01    0.378E+01
DAV:   5    -0.676785167963E+03   -0.72527E+00   -0.99382E+00  7752   0.168E+01    0.333E+01
DAV:   6    -0.701507270026E+03   -0.24722E+02   -0.21372E+02  7584   0.786E+01    0.356E+01
DAV:   7    -0.696899197656E+03    0.46081E+01   -0.43130E+01  8032   0.346E+01    0.279E+01
DAV:   8    -0.689184497951E+03    0.77147E+01   -0.10156E+01  7920   0.144E+01    0.218E+01
DAV:   9    -0.682986424838E+03    0.61981E+01   -0.39223E+00  7992   0.888E+00    0.194E+01
DAV:  10    -0.675009339346E+03    0.79771E+01   -0.56472E+00  7832   0.104E+01    0.131E+01
DAV:  11    -0.674641391948E+03    0.36795E+00   -0.37236E+00  8104   0.723E+00    0.111E+01
DAV:  12    -0.675606721699E+03   -0.96533E+00   -0.42837E+00  7644   0.929E+00    0.114E+01
DAV:  13    -0.675306905100E+03    0.29982E+00   -0.14604E+00  7560   0.282E+00    0.786E+00
DAV:  14    -0.675920900523E+03   -0.61400E+00   -0.71246E-01  7868   0.274E+00    0.698E+00
DAV:  15    -0.676499259771E+03   -0.57836E+00   -0.75980E-01  7896   0.346E+00    0.640E+00
DAV:  16    -0.676718182703E+03   -0.21892E+00   -0.31995E-01  8088   0.199E+00    0.619E+00
DAV:  17    -0.676715918683E+03    0.22640E-02   -0.11270E-01  7944   0.162E+00    0.567E+00
DAV:  18    -0.676869965487E+03   -0.15405E+00   -0.13064E-01  7904   0.143E+00    0.503E+00
DAV:  19    -0.676938825811E+03   -0.68860E-01   -0.64580E-02  8264   0.107E+00    0.445E+00
DAV:  20    -0.676919794088E+03    0.19032E-01   -0.33717E-02  8176   0.915E-01    0.411E+00
DAV:  21    -0.676920601920E+03   -0.80783E-03   -0.31954E-02  7928   0.777E-01    0.361E+00
DAV:  22    -0.676905437510E+03    0.15164E-01   -0.23951E-02  8000   0.786E-01    0.319E+00
DAV:  23    -0.676890689355E+03    0.14748E-01   -0.15211E-02  7896   0.547E-01    0.297E+00
DAV:  24    -0.676869815811E+03    0.20874E-01   -0.26948E-02  7752   0.810E-01    0.254E+00
DAV:  25    -0.676853858612E+03    0.15957E-01   -0.61108E-02  7800   0.119E+00    0.172E+00
DAV:  26    -0.676852289246E+03    0.15694E-02   -0.20910E-02  8056   0.530E-01    0.160E+00
DAV:  27    -0.676848384507E+03    0.39047E-02   -0.95369E-03  7768   0.424E-01    0.133E+00
DAV:  28    -0.676845498337E+03    0.28862E-02   -0.53723E-03  7784   0.272E-01    0.124E+00
DAV:  29    -0.676843139452E+03    0.23589E-02   -0.32030E-03  7392   0.234E-01    0.119E+00
DAV:  30    -0.676839859826E+03    0.32796E-02   -0.72149E-03  7752   0.400E-01    0.983E-01
DAV:  31    -0.676838267211E+03    0.15926E-02   -0.70798E-03  7912   0.293E-01    0.865E-01
DAV:  32    -0.676837334327E+03    0.93288E-03   -0.31958E-03  7728   0.271E-01    0.718E-01
DAV:  33    -0.676835095543E+03    0.22388E-02   -0.83163E-03  7776   0.441E-01    0.426E-01
DAV:  34    -0.676834993482E+03    0.10206E-03   -0.75975E-03  7752   0.323E-01    0.269E-01
DAV:  35    -0.676835278557E+03   -0.28508E-03   -0.12025E-03  6808   0.158E-01    0.254E-01
DAV:  36    -0.676835653035E+03   -0.37448E-03   -0.63705E-04  5304   0.112E-01    0.182E-01
DAV:  37    -0.676836166382E+03   -0.51335E-03   -0.32258E-03  7512   0.252E-01    0.693E-02
DAV:  38    -0.676836382371E+03   -0.21599E-03   -0.11810E-03  6808   0.128E-01    0.454E-02
DAV:  39    -0.676836550733E+03   -0.16836E-03   -0.14559E-04  3904   0.680E-02    0.373E-02
DAV:  40    -0.676836768661E+03   -0.21793E-03   -0.14578E-04  3680   0.787E-02    0.400E-02
DAV:  41    -0.676836833050E+03   -0.64388E-04   -0.67767E-05  3488   0.898E-02    0.297E-02
DAV:  42    -0.676836861917E+03   -0.28867E-04   -0.67723E-05  3480   0.564E-02
   1 F= -.67683686E+03 E0= -.67683366E+03  d E =-.640563E-02  mag=    -2.9982

  FREE ENERGIE OF THE ION-ELECTRON SYSTEM (eV)
  ---------------------------------------------------
  free  energy   TOTEN  =      -676.83686192 eV

  energy  without entropy=     -676.83045629  energy(sigma->0) =     -676.83365910

 dipolmoment           0.000000      0.000000     -0.266180 electrons x Angstroem
```

With NH₃:

```
       N       E                     dE             d eps       ncg     rms          rms(c)
DAV:   1    -0.710084527943E+03   -0.71008E+03   -0.48807E+01  7632   0.406E+01    0.546E+01
DAV:   2    -0.700865244752E+03    0.92193E+01   -0.52078E+01  7680   0.672E+01    0.456E+01
DAV:   3    -0.697795672279E+03    0.30696E+01   -0.23272E+01  7984   0.188E+01    0.379E+01
DAV:   4    -0.698177537480E+03   -0.38187E+00   -0.14966E+01  8112   0.140E+01    0.233E+01
DAV:   5    -0.698514598175E+03   -0.33706E+00   -0.55875E+00  8008   0.122E+01    0.115E+01
DAV:   6    -0.698156779321E+03    0.35782E+00   -0.55071E+00  8280   0.933E+00    0.880E+00
DAV:   7    -0.697927734788E+03    0.22904E+00   -0.74162E-01  8288   0.437E+00    0.645E+00
DAV:   8    -0.697990362639E+03   -0.62628E-01   -0.85748E-01  8296   0.397E+00    0.559E+00
DAV:   9    -0.698013312353E+03   -0.22950E-01   -0.10110E+00  8296   0.304E+00    0.428E+00
DAV:  10    -0.698093704121E+03   -0.80392E-01   -0.11397E+00  8176   0.329E+00    0.259E+00
DAV:  11    -0.698069894667E+03    0.23809E-01   -0.17921E-01  8280   0.197E+00    0.175E+00
DAV:  12    -0.698090415943E+03   -0.20521E-01   -0.83392E-02  8368   0.106E+00    0.136E+00
DAV:  13    -0.698102491613E+03   -0.12076E-01   -0.28039E-02  8192   0.732E-01    0.133E+00
DAV:  14    -0.698109698109E+03   -0.72065E-02   -0.11120E-02  8336   0.327E-01    0.139E+00
DAV:  15    -0.698102720168E+03    0.69779E-02   -0.34599E-03  7800   0.251E-01    0.131E+00
DAV:  16    -0.698105437737E+03   -0.27176E-02   -0.40317E-01  7512   0.899E-01    0.109E+00
DAV:  17    -0.698107163828E+03   -0.17261E-02   -0.95342E-02  7560   0.763E-01    0.575E-01
DAV:  18    -0.698113947121E+03   -0.67833E-02   -0.17019E-02  8144   0.388E-01    0.694E-01
DAV:  19    -0.698113323779E+03    0.62334E-03   -0.27739E-03  7864   0.216E-01    0.702E-01
DAV:  20    -0.698112816027E+03    0.50775E-03   -0.13087E-02  7736   0.216E-01    0.526E-01
DAV:  21    -0.698115846372E+03   -0.30303E-02   -0.86436E-03  7856   0.256E-01    0.612E-01
DAV:  22    -0.698119244408E+03   -0.33980E-02   -0.15143E-02  7984   0.216E-01    0.917E-01
DAV:  23    -0.698118266917E+03    0.97749E-03   -0.93060E-03  7256   0.210E-01    0.534E-01
DAV:  24    -0.698121744058E+03   -0.34771E-02   -0.49713E-03  7856   0.203E-01    0.537E-01
DAV:  25    -0.698120788924E+03    0.95513E-03   -0.10012E-02  7808   0.163E-01    0.352E-01
DAV:  26    -0.698122271995E+03   -0.14831E-02   -0.31821E-03  7672   0.159E-01    0.309E-01
DAV:  27    -0.698123082933E+03   -0.81094E-03   -0.90400E-04  7104   0.109E-01    0.296E-01
DAV:  28    -0.698123189937E+03   -0.10700E-03   -0.30935E-04  4208   0.804E-02    0.246E-01
DAV:  29    -0.698124282228E+03   -0.10923E-02   -0.34637E-03  7472   0.147E-01    0.233E-01
DAV:  30    -0.698124495201E+03   -0.21297E-03   -0.15751E-03  6864   0.111E-01    0.732E-02
DAV:  31    -0.698124823938E+03   -0.32874E-03   -0.39743E-04  5032   0.820E-02    0.390E-02
DAV:  32    -0.698124904426E+03   -0.80489E-04   -0.14153E-04  3888   0.836E-02    0.355E-02
DAV:  33    -0.698125208315E+03   -0.30389E-03   -0.22645E-04  4216   0.707E-02    0.440E-02
DAV:  34    -0.698125238793E+03   -0.30478E-04   -0.76823E-05  3584   0.831E-02
   1 F= -.69812524E+03 E0= -.69812261E+03  d E =-.525056E-02  mag=    -2.0567

  FREE ENERGIE OF THE ION-ELECTRON SYSTEM (eV)
  ---------------------------------------------------
  free  energy   TOTEN  =      -698.12523879 eV

  energy  without entropy=     -698.11998824  energy(sigma->0) =     -698.12261352

 dipolmoment           0.000000      0.000000     -0.809579 electrons x Angstroem

 POSITION                                       TOTAL-FORCE (eV/Angst)
 -----------------------------------------------------------------------------------
     12.65361      8.59374     18.13162         0.015636     -0.067944     -0.052136
     13.18063     10.06350     18.65929         0.039451      0.003003     -0.000248
     11.64267      9.87786     18.10526        -0.058010      0.011646     -0.050489
     12.60882      9.59489     17.96483        -0.002260      0.041831     -0.036875
      7.12947      9.67606     11.09679         0.149774      0.231418      0.026572
     11.22597      4.29337     11.09679         0.263022      0.082751      0.026707
      6.60078      5.02353      7.76054        -0.250436     -0.190436      0.062655
      5.01367      8.00815      7.48540        -0.171537     -0.047471     -0.047436
      9.05458      2.69851      7.48540        -0.091521     -0.152541     -0.047305
     13.90379     10.58150      7.71278        -0.070761     -0.053807      0.040249
      7.17762      9.72867      8.94644         0.133649      0.107632      0.024757
     11.28951      4.32577      8.94644         0.139204      0.100147      0.024578
      9.37185      7.13246      8.75621        -0.147036     -0.111833     -0.334133
      2.10484      1.60189      8.86265        -0.144191     -0.109678     -0.394056
      6.38761      4.86130      9.77639         0.118078      0.089969     -0.380543
      4.39521      7.62825      9.39918         0.042049      0.064953     -0.154066
      8.52362      2.20364      9.39918         0.073781      0.023347     -0.154048
     13.62492     10.36927      9.72566         0.003130      0.002429     -0.147173
      7.20928      7.56085     11.40150        -0.374142      0.104733      0.524572
      9.20850      4.93393     11.40150         0.001111     -0.388358      0.524393
      5.12574     10.27726     11.41365         0.004491     -0.429752      0.332651
     11.27151      2.20189     11.41365        -0.413210      0.119057      0.333434
      5.71726      4.35113     13.15963         0.298876      0.229973     -0.543413
     12.84616      9.77659     13.18527        -0.071659     -0.052308     -0.008874
      2.89010      2.19951     13.73031         0.125318      0.096283      0.110092
     10.02319      7.62816     13.74051         0.068935      0.052253      0.041649
      6.40212      7.04044     14.99898         0.072879      0.039508      0.085524
      8.48853      4.29384     14.99903         0.068696      0.048525      0.096214
      4.29251      9.71195     14.86029         0.150157      0.003889      0.027715
     10.50135      1.54897     14.86379         0.053828      0.157396      0.034264
      3.61085      4.90642     15.71035         0.300723      0.103826      0.188111
      5.69119      2.17291     15.71035         0.172753      0.263016      0.189522
     12.82093      7.60165     15.72041         0.332081     -0.039972     -0.033523
     10.74314     10.33182     15.72041         0.047184      0.323629     -0.035433
      5.98549      6.68062     16.98336         0.096218      0.023439      0.032849
      8.03177      3.98886     16.98431         0.064065      0.078638      0.027646
      4.19080      9.45908     16.88289         0.067851      0.155041      0.047944
     10.23891      1.51142     16.88843         0.140099      0.053025      0.011410
      4.98567      1.73663     10.94452         0.299845      0.019539      0.069739
      3.00234      4.34266     10.94452         0.098539      0.284243      0.070726
     10.17500      9.79691     10.96011         0.052642      0.193355      0.145473
     12.15398      7.19659     10.96011         0.200876     -0.001060      0.144782
      3.59635      6.99900     13.11713         0.107312      0.056610     -0.205177
      7.70425      1.60134     13.11713         0.085428      0.085564     -0.191532
     12.24383      5.03737     13.76845        -0.050123      0.077003     -0.021056
      8.11779     10.45887     13.76845         0.060622     -0.069263     -0.020561
      4.73855     10.05832      9.00707        -0.030495      0.068066     -0.055425
     10.95732      1.88704      9.00707         0.057315     -0.047093     -0.055204
      3.35702      4.44365     13.26669        -0.159822     -0.287313      0.508267
      5.17752      2.05157     13.26669        -0.317912     -0.078825      0.508036
     12.31635      7.48010     13.29462        -0.150173     -0.186124      0.214689
     10.49153      9.87786     13.29462        -0.220645     -0.094359      0.208264
      4.02131      7.33331     15.57590        -0.399748      0.190822     -0.207666
      8.13817      1.91901     15.57928         0.095177     -0.412679     -0.205128
      2.54587      1.93754     11.30871        -0.057964     -0.043665     -0.481426
      9.72206      7.39899     11.32122        -0.098110     -0.074698     -0.635952
      6.95171      7.16911      8.98000         0.235231     -0.340372      0.131166
      8.76229      4.79006      8.98000        -0.264964      0.317491      0.131493
      6.02174      4.58356     15.57903        -0.554400     -0.417940     -0.517724
     13.20983     10.05220     15.74423        -0.236907     -0.206559      0.070458
 -----------------------------------------------------------------------------------
    total drift:                               -0.006412     -0.009747      0.006966
```

For NH₃ alone:

```
  FREE ENERGIE OF THE ION-ELECTRON SYSTEM (eV)
  ---------------------------------------------------
  free  energy   TOTEN  =       -20.19720939 eV

  energy  without entropy=      -20.19720939  energy(sigma->0) =      -20.19720939
```

So E = −698.1226 − (−676.8337) − (−20.1972) = −1.092 eV, against PET-MAD's −1.012. The largest force on the molecule's atoms is 0.09 eV/Å.

With H₂O:

```
       N       E                     dE             d eps       ncg     rms          rms(c)
DAV:   1    -0.698743072500E+03   -0.69874E+03   -0.27536E+01  7680   0.340E+01    0.566E+01
DAV:   2    -0.692562359520E+03    0.61807E+01   -0.40569E+01  7992   0.316E+01    0.420E+01
DAV:   3    -0.693306557582E+03   -0.74420E+00   -0.10860E+01  8160   0.130E+01    0.282E+01
DAV:   4    -0.693674675631E+03   -0.36812E+00   -0.16266E+01  8144   0.170E+01    0.160E+01
DAV:   5    -0.692693452790E+03    0.98122E+00   -0.28635E+00  8288   0.818E+00    0.665E+00
DAV:   6    -0.692533513757E+03    0.15994E+00   -0.98687E-01  8048   0.566E+00    0.478E+00
DAV:   7    -0.692586451707E+03   -0.52938E-01   -0.44831E-01  8272   0.269E+00    0.412E+00
DAV:   8    -0.692630346999E+03   -0.43895E-01   -0.12754E-01  8456   0.146E+00    0.348E+00
DAV:   9    -0.692675031255E+03   -0.44684E-01   -0.30778E-01  7984   0.172E+00    0.169E+00
DAV:  10    -0.692683564726E+03   -0.85335E-02   -0.84741E-02  8304   0.130E+00    0.144E+00
DAV:  11    -0.692686095622E+03   -0.25309E-02   -0.22084E-02  8352   0.549E-01    0.131E+00
DAV:  12    -0.692689809842E+03   -0.37142E-02   -0.86703E-03  8384   0.298E-01    0.121E+00
DAV:  13    -0.692702976977E+03   -0.13167E-01   -0.48680E-02  7656   0.627E-01    0.864E-01
DAV:  14    -0.692711550599E+03   -0.85736E-02   -0.11584E-01  7688   0.825E-01    0.428E-01
DAV:  15    -0.692713827666E+03   -0.22771E-02   -0.14528E-02  8400   0.485E-01    0.281E-01
DAV:  16    -0.692714747966E+03   -0.92030E-03   -0.29174E-03  8448   0.206E-01    0.217E-01
DAV:  17    -0.692716316286E+03   -0.15683E-02   -0.32764E-03  7824   0.170E-01    0.121E-01
DAV:  18    -0.692717644679E+03   -0.13284E-02   -0.23922E-03  7976   0.130E-01    0.804E-02
DAV:  19    -0.692718373765E+03   -0.72909E-03   -0.49179E-04  5472   0.103E-01    0.432E-02
DAV:  20    -0.692718924072E+03   -0.55031E-03   -0.31639E-04  4288   0.843E-02    0.285E-02
DAV:  21    -0.692719244394E+03   -0.32032E-03   -0.14034E-04  3664   0.840E-02    0.238E-02
DAV:  22    -0.692719518080E+03   -0.27369E-03   -0.12304E-04  3872   0.757E-02    0.188E-02
DAV:  23    -0.692720011530E+03   -0.49345E-03   -0.38353E-04  4968   0.732E-02    0.150E-02
DAV:  24    -0.692720179469E+03   -0.16794E-03   -0.59196E-05  3664   0.680E-02    0.111E-02
DAV:  25    -0.692720462176E+03   -0.28271E-03   -0.18440E-04  4352   0.618E-02    0.945E-03
DAV:  26    -0.692720609173E+03   -0.14700E-03   -0.10919E-04  4000   0.676E-02    0.953E-03
DAV:  27    -0.692720709877E+03   -0.10070E-03   -0.75962E-05  3712   0.595E-02    0.115E-02
DAV:  28    -0.692720748144E+03   -0.38267E-04   -0.57714E-05  3432   0.711E-02
   1 F= -.69272075E+03 E0= -.69272074E+03  d E =-.703228E-05  mag=    -0.9999

  FREE ENERGIE OF THE ION-ELECTRON SYSTEM (eV)
  ---------------------------------------------------
  free  energy   TOTEN  =      -692.72074814 eV

  energy  without entropy=     -692.72074111  energy(sigma->0) =     -692.72074463

 dipolmoment           0.000000      0.000000     -0.411610 electrons x Angstroem

 POSITION                                       TOTAL-FORCE (eV/Angst)
 -----------------------------------------------------------------------------------
     12.46324      8.64231     17.90345         0.035869     -0.022175     -0.041201
     11.65646      9.94324     17.93051         0.003516     -0.018242     -0.019062
     12.56916      9.60903     17.90545        -0.052652     -0.054846      0.069610
      7.12947      9.67606     11.09679         0.168237      0.216152      0.036401
     11.22597      4.29337     11.09679         0.252133      0.106042      0.035815
      6.60078      5.02353      7.76054        -0.255152     -0.194336      0.064102
      5.01367      8.00815      7.48540        -0.173271     -0.045701     -0.050622
      9.05458      2.69851      7.48540        -0.090224     -0.154801     -0.050436
     13.90379     10.58150      7.71278        -0.068401     -0.051942      0.034847
      7.17762      9.72867      8.94644         0.133478      0.111004      0.016435
     11.28951      4.32577      8.94644         0.142613      0.099077      0.017120
      9.37185      7.13246      8.75621        -0.152262     -0.115780     -0.349382
      2.10484      1.60189      8.86265        -0.131213     -0.099578     -0.363417
      6.38761      4.86130      9.77639         0.119378      0.090955     -0.385466
      4.39521      7.62825      9.39918         0.039066      0.069524     -0.150643
      8.52362      2.20364      9.39918         0.077328      0.019261     -0.150610
     13.62492     10.36927      9.72566         0.004995      0.003893     -0.145837
      7.20928      7.56085     11.40150        -0.381189      0.113956      0.519563
      9.20850      4.93393     11.40150         0.009150     -0.397991      0.522059
      5.12574     10.27726     11.41365        -0.001267     -0.404559      0.323947
     11.27151      2.20189     11.41365        -0.389686      0.105787      0.320009
      5.71726      4.35113     13.15963         0.237159      0.169715     -0.351271
     12.84616      9.77659     13.18527        -0.039959     -0.032733     -0.068559
      2.89010      2.19951     13.73031         0.105268      0.080010      0.031697
     10.02319      7.62816     13.74051         0.077819      0.060777      0.001456
      6.39946      7.03678     15.00225         0.101664      0.041384      0.134084
      8.48721      4.30261     15.02101         0.078965      0.082435      0.153667
      4.30685      9.70687     14.87211         0.153055      0.080248      0.031670
     10.49705      1.56454     14.85444         0.113977      0.127349      0.062669
      3.61085      4.90642     15.71035         0.264181     -0.051682      0.089069
      5.69119      2.17291     15.71035         0.000580      0.291169      0.053647
     12.82093      7.60165     15.72041         0.174362      0.083124     -0.030567
     10.74314     10.33182     15.72041         0.048450      0.205276     -0.086912
      5.98496      6.68851     16.98838         0.165134      0.052293      0.005812
      8.02130      3.98096     17.00247         0.114688      0.139473     -0.019228
      4.13959      9.46417     16.89384         0.092311      0.216039      0.062667
     10.23270      1.48992     16.87959         0.245985      0.030231      0.044122
      4.98567      1.73663     10.94452         0.248485      0.026847      0.070432
      3.00234      4.34266     10.94452         0.092654      0.232680      0.073840
     10.17500      9.79691     10.96011         0.052869      0.195562      0.128961
     12.15398      7.19659     10.96011         0.201155     -0.001214      0.124996
      3.59635      6.99900     13.11713         0.086492      0.044442     -0.248687
      7.70425      1.60134     13.11713         0.050744      0.093583     -0.262867
     12.24383      5.03737     13.76845        -0.032301      0.005715     -0.044791
      8.11779     10.45887     13.76845        -0.001370     -0.036009     -0.046175
      4.73855     10.05832      9.00707        -0.030262      0.037181     -0.062538
     10.95732      1.88704      9.00707         0.027874     -0.039809     -0.063411
      3.35702      4.44365     13.26669        -0.309221     -0.104781      0.491536
      5.17752      2.05157     13.26669        -0.183585     -0.269065      0.506566
     12.31635      7.48010     13.29462        -0.131854     -0.189343      0.307263
     10.49153      9.87786     13.29462        -0.222540     -0.075484      0.295475
      4.01852      7.33952     15.58139        -0.154373     -0.058202     -0.179708
      8.14211      1.92214     15.57814        -0.085646     -0.149711     -0.181643
      2.54587      1.93754     11.30871        -0.000509      0.000685     -0.398995
      9.72206      7.39899     11.32122        -0.096185     -0.072728     -0.626189
      6.95171      7.16911      8.98000         0.244953     -0.333060      0.132188
      8.76229      4.79006      8.98000        -0.255883      0.325007      0.132168
      6.01787      4.58476     15.58662        -0.438277     -0.336634     -0.461868
     13.21138     10.06180     15.71121        -0.287309     -0.246471     -0.053806
 -----------------------------------------------------------------------------------
    total drift:                               -0.014490     -0.011828     -0.001310
```

For H₂O alone:

```
  FREE ENERGIE OF THE ION-ELECTRON SYSTEM (eV)
  ---------------------------------------------------
  free  energy   TOTEN  =       -15.06444121 eV

  energy  without entropy=      -15.06444121  energy(sigma->0) =      -15.06444121
```

So E = −692.7207 − (−676.8337) − (−15.0644) = −0.823 eV, against PET-MAD's −0.683. The largest force on the molecule's atoms is 0.10 eV/Å.

With CO₂:

```
       N       E                     dE             d eps       ncg     rms          rms(c)
DAV:   1    -0.811031407696E+03   -0.81103E+03   -0.18494E+02  8460   0.972E+01    0.860E+01
DAV:   2    -0.740536451669E+03    0.70495E+02   -0.42388E+02  7995   0.294E+02    0.504E+01
DAV:   3    -0.712234856278E+03    0.28302E+02   -0.67899E+01  8355   0.372E+01    0.490E+01
DAV:   4    -0.707396566347E+03    0.48383E+01   -0.97389E+00  8685   0.124E+01    0.458E+01
DAV:   5    -0.705704078866E+03    0.16925E+01   -0.16228E+01  8220   0.170E+01    0.451E+01
DAV:   6    -0.707628054882E+03   -0.19240E+01   -0.24365E+01  8340   0.237E+01    0.409E+01
DAV:   7    -0.699997456710E+03    0.76306E+01   -0.11309E+01  8235   0.279E+01    0.295E+01
DAV:   8    -0.702179540313E+03   -0.21821E+01   -0.34534E+01  8400   0.228E+01    0.227E+01
DAV:   9    -0.700619133370E+03    0.15604E+01   -0.53839E+00  8430   0.150E+01    0.162E+01
DAV:  10    -0.700397024705E+03    0.22211E+00   -0.97881E+00  8340   0.120E+01    0.119E+01
DAV:  11    -0.700918465727E+03   -0.52144E+00   -0.10693E+00  8220   0.392E+00    0.112E+01
DAV:  12    -0.701458788770E+03   -0.54032E+00   -0.87026E-01  8535   0.256E+00    0.102E+01
DAV:  13    -0.701944501700E+03   -0.48571E+00   -0.36820E-01  8430   0.282E+00    0.858E+00
DAV:  14    -0.701790508121E+03    0.15399E+00   -0.27938E+00  8025   0.908E+00    0.637E+00
DAV:  15    -0.702408245574E+03   -0.61774E+00   -0.88558E-01  8130   0.607E+00    0.395E+00
DAV:  16    -0.702494336373E+03   -0.86091E-01   -0.31854E-01  8520   0.257E+00    0.420E+00
DAV:  17    -0.702449293901E+03    0.45042E-01   -0.64232E-02  8655   0.139E+00    0.381E+00
DAV:  18    -0.702341197544E+03    0.10810E+00   -0.75363E-02  8340   0.218E+00    0.283E+00
DAV:  19    -0.702288930235E+03    0.52267E-01   -0.89268E-02  8505   0.176E+00    0.195E+00
DAV:  20    -0.702264548775E+03    0.24381E-01   -0.36215E-02  8655   0.120E+00    0.136E+00
DAV:  21    -0.702252739415E+03    0.11809E-01   -0.32953E-02  8355   0.113E+00    0.765E-01
DAV:  22    -0.702256631643E+03   -0.38922E-02   -0.20060E-02  8370   0.588E-01    0.659E-01
DAV:  23    -0.702260418448E+03   -0.37868E-02   -0.11726E-02  8370   0.494E-01    0.358E-01
DAV:  24    -0.702263327770E+03   -0.29093E-02   -0.54443E-03  8790   0.264E-01    0.274E-01
DAV:  25    -0.702265599062E+03   -0.22713E-02   -0.32357E-03  8445   0.240E-01    0.170E-01
DAV:  26    -0.702268220427E+03   -0.26214E-02   -0.26280E-03  8400   0.224E-01    0.134E-01
DAV:  27    -0.702269031496E+03   -0.81107E-03   -0.10061E-03  7020   0.169E-01    0.850E-02
DAV:  28    -0.702269233779E+03   -0.20228E-03   -0.29973E-04  5025   0.938E-02    0.766E-02
DAV:  29    -0.702270271458E+03   -0.10377E-02   -0.58604E-04  6225   0.945E-02    0.700E-02
DAV:  30    -0.702271079261E+03   -0.80780E-03   -0.18585E-04  4710   0.918E-02    0.444E-02
DAV:  31    -0.702271840365E+03   -0.76110E-03   -0.32121E-04  5580   0.869E-02    0.275E-02
DAV:  32    -0.702272505122E+03   -0.66476E-03   -0.19538E-04  4950   0.739E-02    0.281E-02
DAV:  33    -0.702272868550E+03   -0.36343E-03   -0.73077E-05  4035   0.587E-02    0.286E-02
DAV:  34    -0.702273329184E+03   -0.46063E-03   -0.17952E-04  4890   0.626E-02    0.218E-02
DAV:  35    -0.702273770889E+03   -0.44171E-03   -0.20933E-04  5010   0.629E-02    0.147E-02
DAV:  36    -0.702273990700E+03   -0.21981E-03   -0.26483E-04  5460   0.649E-02    0.178E-02
DAV:  37    -0.702274006667E+03   -0.15968E-04   -0.34894E-05  3750   0.536E-02
   1 F= -.70227401E+03 E0= -.70227266E+03  d E =-.269982E-02  mag=    -5.0003

  FREE ENERGIE OF THE ION-ELECTRON SYSTEM (eV)
  ---------------------------------------------------
  free  energy   TOTEN  =      -702.27400667 eV

  energy  without entropy=     -702.27130685  energy(sigma->0) =     -702.27265676

 dipolmoment           0.000000      0.000000     -0.237602 electrons x Angstroem

 POSITION                                       TOTAL-FORCE (eV/Angst)
 -----------------------------------------------------------------------------------
      1.71588      2.83669     17.49749         0.045718     -0.096948     -0.100362
      1.17660      3.78621     17.88862        -0.092664      0.155420      0.091285
      2.24764      1.87777     17.11384         0.048412     -0.040965      0.013492
      7.12947      9.67606     11.09679         0.143726      0.235520      0.028748
     11.22597      4.29337     11.09679         0.261470      0.073436      0.024245
      6.60078      5.02353      7.76054        -0.250322     -0.190624      0.062815
      5.01367      8.00815      7.48540        -0.170596     -0.045922     -0.046680
      9.05458      2.69851      7.48540        -0.089055     -0.151827     -0.046842
     13.90379     10.58150      7.71278        -0.079016     -0.059673      0.045788
      7.17762      9.72867      8.94644         0.130949      0.110490      0.025000
     11.28951      4.32577      8.94644         0.142399      0.097119      0.028445
      9.37185      7.13246      8.75621        -0.140465     -0.106775     -0.325487
      2.10484      1.60189      8.86265        -0.158333     -0.120345     -0.406624
      6.38761      4.86130      9.77639         0.119755      0.090569     -0.377583
      4.39521      7.62825      9.39918         0.044044      0.061085     -0.153994
      8.52362      2.20364      9.39918         0.070896      0.026133     -0.153691
     13.62492     10.36927      9.72566         0.005548      0.004332     -0.160762
      7.20928      7.56085     11.40150        -0.363534      0.104413      0.515547
      9.20850      4.93393     11.40150         0.004552     -0.378531      0.515844
      5.12574     10.27726     11.41365         0.014362     -0.435648      0.371290
     11.27151      2.20189     11.41365        -0.416111      0.131702      0.376453
      5.71726      4.35113     13.15963         0.220352      0.182837     -0.568605
     12.84616      9.77659     13.18527         0.254001      0.217326     -0.286215
      2.89010      2.19951     13.73031         0.074821      0.064381      0.041548
     10.02319      7.62816     13.74051         0.098095      0.073609     -0.003464
      6.39326      7.01412     14.97023        -0.000717      0.086156      0.061381
      8.45849      4.28765     14.97072         0.089974      0.018220      0.019860
      4.35561      9.70699     15.01134         0.099699      0.059644      0.028279
     10.51872      1.61729     15.03583         0.092244      0.062059      0.036908
      3.61085      4.90642     15.71035         0.236709      0.160632      0.239774
      5.69119      2.17291     15.71035         0.166581      0.233428      0.303336
     12.82093      7.60165     15.72041         0.012264      0.133040      0.170550
     10.74314     10.33182     15.72041         0.149854     -0.054626      0.124277
      6.00188      6.71749     16.96749         0.112845     -0.023843      0.117473
      8.06849      3.99253     16.96637        -0.005897      0.129003      0.165720
      3.94406      9.38784     16.99898         0.093111      0.141796      0.135755
     10.06756      1.28430     17.01651         0.158767      0.013085      0.157065
      4.98567      1.73663     10.94452         0.286114      0.026415      0.040872
      3.00234      4.34266     10.94452         0.097897      0.273530      0.042087
     10.17500      9.79691     10.96011         0.068755      0.184746      0.161274
     12.15398      7.19659     10.96011         0.198840      0.014405      0.168589
      3.59635      6.99900     13.11713         0.073665      0.156390     -0.144859
      7.70425      1.60134     13.11713         0.165587      0.014678     -0.165275
     12.24383      5.03737     13.76845        -0.124955      0.119784     -0.003311
      8.11779     10.45887     13.76845         0.093074     -0.140027     -0.012249
      4.73855     10.05832      9.00707        -0.022000      0.080218     -0.055144
     10.95732      1.88704      9.00707         0.070837     -0.044283     -0.055906
      3.35702      4.44365     13.26669        -0.073781     -0.277844      0.488289
      5.17752      2.05157     13.26669        -0.257758     -0.030469      0.522480
     12.31635      7.48010     13.29462        -0.138254     -0.418229      0.228874
     10.49153      9.87786     13.29462        -0.454575     -0.007623      0.243833
      4.02509      7.32510     15.59686        -0.127519     -0.119882     -0.314211
      8.12294      1.92732     15.59624        -0.188324     -0.053347     -0.357544
      2.54587      1.93754     11.30871        -0.047090     -0.033713     -0.469646
      9.72206      7.39899     11.32122        -0.095846     -0.074714     -0.612751
      6.95171      7.16911      8.98000         0.230674     -0.341646      0.128576
      8.76229      4.79006      8.98000        -0.269092      0.313408      0.127755
      6.01931      4.58506     15.58899        -0.288039     -0.321147     -0.508311
     13.15529     10.00821     15.61671        -0.322648     -0.280356     -0.523989
 -----------------------------------------------------------------------------------
    total drift:                                0.002074      0.001668     -0.000739
```

For CO₂ alone:

```
  FREE ENERGIE OF THE ION-ELECTRON SYSTEM (eV)
  ---------------------------------------------------
  free  energy   TOTEN  =       -25.19075556 eV

  energy  without entropy=      -25.19075556  energy(sigma->0) =      -25.19075556
```

So E = −702.2727 − (−676.8337) − (−25.1908) = −0.248 eV, against PET-MAD's −0.523. The largest force on the molecule's atoms is 0.20 eV/Å.

With H₂O, split:

```
       N       E                     dE             d eps       ncg     rms          rms(c)
DAV:   1    -0.692911580085E+03   -0.69291E+03   -0.15678E+01  7328   0.196E+01    0.530E+01
DAV:   2    -0.691763890990E+03    0.11477E+01   -0.20355E+00  8256   0.128E+01    0.433E+01
DAV:   3    -0.693297951253E+03   -0.15341E+01   -0.38418E+00  8104   0.142E+01    0.184E+01
DAV:   4    -0.691917806275E+03    0.13801E+01   -0.24230E+00  8200   0.162E+01    0.840E+00
DAV:   5    -0.691852044184E+03    0.65762E-01   -0.90503E-01  8272   0.554E+00    0.688E+00
DAV:   6    -0.691806655464E+03    0.45389E-01   -0.15192E-01  8232   0.291E+00    0.553E+00
DAV:   7    -0.691845141777E+03   -0.38486E-01   -0.18992E-01  8160   0.339E+00    0.361E+00
DAV:   8    -0.691842313768E+03    0.28280E-02   -0.13504E-01  8312   0.184E+00    0.197E+00
DAV:   9    -0.691803796675E+03    0.38517E-01   -0.56400E-02  8184   0.182E+00    0.842E-01
DAV:  10    -0.691808650287E+03   -0.48536E-02   -0.32462E-02  8312   0.657E-01    0.604E-01
DAV:  11    -0.691814180827E+03   -0.55305E-02   -0.91978E-03  8336   0.368E-01    0.569E-01
DAV:  12    -0.691814619638E+03   -0.43881E-03   -0.28815E-03  8120   0.191E-01    0.571E-01
DAV:  13    -0.691813096218E+03    0.15234E-02   -0.40244E-04  5400   0.964E-02    0.552E-01
DAV:  14    -0.691812772591E+03    0.32363E-03   -0.11261E-03  7440   0.114E-01    0.569E-01
DAV:  15    -0.691822211308E+03   -0.94387E-02   -0.14344E-02  7216   0.432E-01    0.135E+00
DAV:  16    -0.691825354991E+03   -0.31437E-02   -0.45197E-03  8544   0.274E-01    0.153E+00
DAV:  17    -0.691820785655E+03    0.45693E-02   -0.11528E-03  7288   0.173E-01    0.134E+00
DAV:  18    -0.691831747204E+03   -0.10962E-01   -0.58135E-03  7504   0.334E-01    0.124E+00
DAV:  19    -0.691807546365E+03    0.24201E-01   -0.15651E-02  7368   0.582E-01    0.870E-01
DAV:  20    -0.691819510228E+03   -0.11964E-01   -0.11970E-01  7672   0.132E+00    0.251E+00
DAV:  21    -0.691800146284E+03    0.19364E-01   -0.48700E-02  7304   0.798E-01    0.133E+00
DAV:  22    -0.691817618761E+03   -0.17472E-01   -0.83911E-03  7912   0.416E-01    0.179E+00
DAV:  23    -0.691809987284E+03    0.76315E-02   -0.33882E-03  7896   0.219E-01    0.154E+00
DAV:  24    -0.691797410975E+03    0.12576E-01   -0.92202E-03  7808   0.508E-01    0.539E-01
DAV:  25    -0.691801157875E+03   -0.37469E-02   -0.11727E-02  8192   0.407E-01    0.217E-01
DAV:  26    -0.691803820025E+03   -0.26622E-02   -0.21941E-03  7616   0.191E-01    0.223E-01
DAV:  27    -0.691804763477E+03   -0.94345E-03   -0.10649E-03  7104   0.132E-01    0.219E-01
DAV:  28    -0.691804981617E+03   -0.21814E-03   -0.19653E-03  7448   0.198E-01    0.106E-01
DAV:  29    -0.691805458635E+03   -0.47702E-03   -0.79003E-04  7256   0.101E-01    0.157E-01
DAV:  30    -0.691805608401E+03   -0.14977E-03   -0.71274E-05  3800   0.659E-02    0.168E-01
DAV:  31    -0.691805621592E+03   -0.13190E-04   -0.14959E-04  4136   0.922E-02
   1 F= -.69180562E+03 E0= -.69180562E+03  d E =-.531564E-05  mag=    -8.0000

  FREE ENERGIE OF THE ION-ELECTRON SYSTEM (eV)
  ---------------------------------------------------
  free  energy   TOTEN  =      -691.80562159 eV

  energy  without entropy=     -691.80561628  energy(sigma->0) =     -691.80561893

 dipolmoment           0.000000      0.000000     -0.234016 electrons x Angstroem

 POSITION                                       TOTAL-FORCE (eV/Angst)
 -----------------------------------------------------------------------------------
     13.24908      8.82889     17.84123        -0.009050     -0.022889     -0.001062
      3.97840      9.73407     17.59918         0.042122      0.008324     -0.052397
     13.44091      9.75059     17.62440        -0.095071     -0.151186      0.124268
      7.12947      9.67606     11.09679         0.115809      0.224360      0.021069
     11.22597      4.29337     11.09679         0.267440      0.102564      0.043332
      6.60078      5.02353      7.76054        -0.251848     -0.191103      0.062478
      5.01367      8.00815      7.48540        -0.170367     -0.048564     -0.052452
      9.05458      2.69851      7.48540        -0.091467     -0.152343     -0.047980
     13.90379     10.58150      7.71278        -0.070114     -0.049400      0.033366
      7.17762      9.72867      8.94644         0.142206      0.105989      0.012108
     11.28951      4.32577      8.94644         0.139440      0.101700      0.018381
      9.37185      7.13246      8.75621        -0.147389     -0.116329     -0.340211
      2.10484      1.60189      8.86265        -0.134382     -0.090108     -0.364231
      6.38761      4.86130      9.77639         0.115778      0.087484     -0.382442
      4.39521      7.62825      9.39918         0.040471      0.066489     -0.147640
      8.52362      2.20364      9.39918         0.074507      0.020827     -0.149275
     13.62492     10.36927      9.72566         0.001357      0.004699     -0.140150
      7.20928      7.56085     11.40150        -0.376734      0.116104      0.531673
      9.20850      4.93393     11.40150         0.008656     -0.392080      0.517918
      5.12574     10.27726     11.41365         0.024456     -0.411793      0.289903
     11.27151      2.20189     11.41365        -0.388591      0.109583      0.292678
      5.71726      4.35113     13.15963         0.248500      0.216296     -0.587738
     12.84616      9.77659     13.18527         0.181512     -0.143421     -0.160727
      2.89010      2.19951     13.73031         0.095389      0.075725      0.048425
     10.02319      7.62816     13.74051         0.081070      0.086514      0.016209
      6.45577      7.03303     15.12683         0.037452      0.083943      0.324369
      8.50800      4.31709     14.92300         0.089793      0.074117      0.204597
      4.23319      9.70338     15.00021         0.093367      0.016596     -0.114362
     10.48721      1.59932     14.77084         0.087216     -0.063683      0.069666
      3.61085      4.90642     15.71035         0.231630     -0.075952     -0.086007
      5.69119      2.17291     15.71035         0.016277     -0.289301      0.291402
     12.82093      7.60165     15.72041         0.678490      0.431582      0.081649
     10.74314     10.33182     15.72041        -0.919056      0.232724      0.258498
      5.96741      6.47842     17.05911         0.094404      0.164153     -0.100101
      8.11999      4.01704     16.92229         0.152025      0.259917      0.052127
      5.08688      9.41019     16.85298         0.005251     -0.028402      0.040999
     10.23887      1.60873     16.79625         0.405301      0.100557      0.133520
      4.98567      1.73663     10.94452         0.248518      0.028749      0.078444
      3.00234      4.34266     10.94452         0.090082      0.230051      0.055849
     10.17500      9.79691     10.96011         0.049624      0.191434      0.154868
     12.15398      7.19659     10.96011         0.204435     -0.012496      0.097420
      3.59635      6.99900     13.11713         0.270827      0.038526     -0.117937
      7.70425      1.60134     13.11713        -0.041206      0.064198     -0.417600
     12.24383      5.03737     13.76845        -0.009376      0.025953     -0.074309
      8.11779     10.45887     13.76845         0.055556     -0.049427     -0.011367
      4.73855     10.05832      9.00707        -0.014569      0.044569     -0.042382
     10.95732      1.88704      9.00707         0.035285     -0.046295     -0.065879
      3.35702      4.44365     13.26669        -0.352277     -0.128628      0.559637
      5.17752      2.05157     13.26669        -0.244360     -0.203593      0.407014
     12.31635      7.48010     13.29462        -0.060582     -0.183886      0.536276
     10.49153      9.87786     13.29462        -0.158480     -0.125523      0.101309
      4.08039      7.26633     15.59758         0.114897     -0.197234     -0.093989
      8.16196      1.98481     15.54021        -0.233884     -0.067001     -0.228334
      2.54587      1.93754     11.30871         0.009168     -0.008279     -0.389975
      9.72206      7.39899     11.32122        -0.104398     -0.049019     -0.631075
      6.95171      7.16911      8.98000         0.239018     -0.331358      0.133601
      8.76229      4.79006      8.98000        -0.260641      0.320507      0.125651
      6.07800      4.50340     15.56121        -0.368165     -0.304508     -0.591094
     13.03553     10.16801     15.73579        -0.285323      0.299569     -0.327990
 -----------------------------------------------------------------------------------
    total drift:                               -0.005373     -0.012519     -0.029708
```

So E = −691.8056 − (−676.8337) − (−15.0644) = 0.092 eV, against PET-MAD's 0.285. The largest force on the molecule's atoms is 0.22 eV/Å.

### Result

| Molecule | PET-MAD (eV) | DFT at that geometry, where checked (eV) | Closest contacts (Å) |
| --- | --- | --- | --- |
| NH₃ | −1.01 | −1.09 | N–Ta 2.35, H–S 2.59 |
| H₂O | −0.68 | −0.82 | O–Ta 2.33, H–S 2.42 |
| CO₂ | −0.52 | −0.25 | C–S 3.31, O–S 3.45 |
| CO | −0.24 |  | O–S 3.47, C–S 3.54 |
| H₂O, split | 0.29 | 0.09 | H–S 1.37, O–Ta 1.98 |

DFT differs from PET-MAD by −0.08, −0.14, +0.27 and −0.19 eV. The largest in size, 0.27 eV, is taken as PET-MAD's error bar for the molecules that were checked.

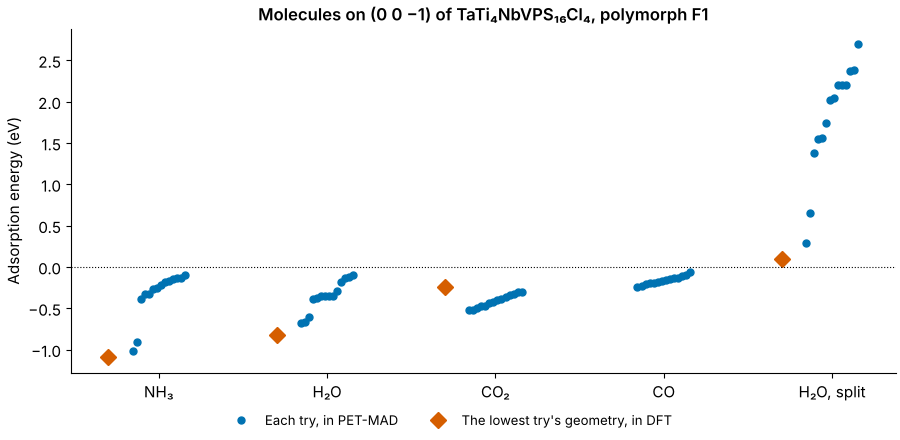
The adsorption energy at the end of each try that counts. Below zero the molecule is bound.

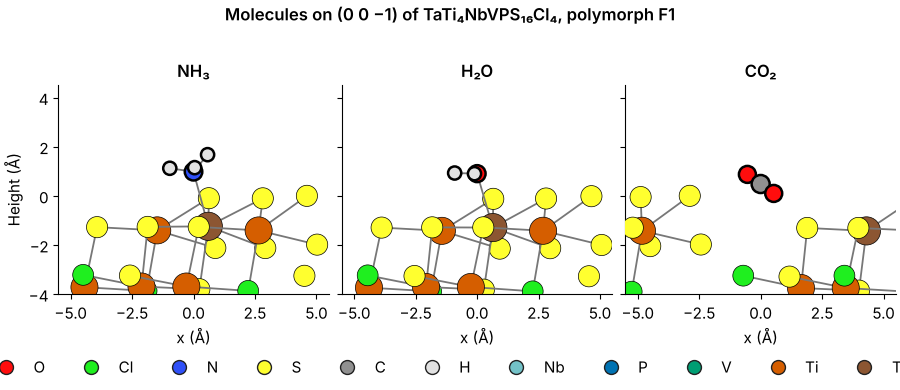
The geometries of the most strongly bound molecules in PET-MAD, seen along y, with a slice of the slab 7.2 Å deep. The molecule's atoms have heavy outlines and are drawn in front, and heights are from the face's outermost atom, which can lie outside the slice.

### Limits

These are static energies at 0 K for one molecule in each cell, with no zero-point energy or entropy. No barrier to splitting was calculated, and a search from random starts can miss the lowest site. Molecules with a spin, such as O₂, were left out, as PET-MAD has none. CO₂ was only started straight, and its lowest try stayed nearly so. Bent and bonded to the face, it might bind far more strongly. Under H₂O, split, an atom of the face moves 1.1 Å. Spin–orbit coupling is left out, though it is strong in Ta.

In DFT the net moment is 3.0 μB in size for the clean slab, but 2.1 with NH₃, 1.0 with H₂O, 5.0 with CO₂ and 8.0 with [H₂O, split]. So those energies include a change of spin state, which may be an accident of the run rather than the molecule's doing, and the ± may include it too.
